# Simulated properties of Cr2SnCl10, polymorph S3

The nominal charges in Cr2SnCl10 are Cr +3, Sn +4 and Cl -1. A structure search gave the polymorphs and their orderings their names. “The learned potential” is the interatomic potential of that search. Our DFT code, like VASP, is a plane-wave DFT code. r²SCAN+EpsX is a hybrid whose share of exact exchange is set by the crystal's calculated ε∞. These logs supplement a report on the compound, whose other calculations supply the inputs that aren't derived here.

S3, an ordered state, as relaxed in r²SCAN+rVV10 with no U, in fractional coordinates:
P1; a 10.254, b 11.903, c 13.223, α 76.7, β 67.2, γ 90.0
Cr 0.406 0.289 0.515
Cr 0.572 0.039 0.516
Cr 0.072 0.289 0.516
Cr 0.906 0.039 0.516
Cr 0.405 0.789 0.516
Cr 0.572 0.539 0.516
Cr 0.073 0.789 0.515
Cr 0.906 0.539 0.516
Sn 0.829 0.010 0.969
Sn 0.282 0.068 0.063
Sn 0.197 0.510 0.968
Sn 0.651 0.568 0.063
Cl 0.756 0.966 0.162
Cl 0.652 0.372 0.129
Cl 0.048 0.457 0.891
Cl 0.397 0.411 0.923
Cl 0.120 0.480 0.404
Cl 0.431 0.121 0.140
Cl 0.972 0.230 0.403
Cl 0.858 0.349 0.629
Cl 0.795 0.495 0.402
Cl 0.182 0.332 0.630
Cl 0.296 0.246 0.401
Cl 0.683 0.083 0.629
Cl 0.506 0.349 0.629
Cl 0.472 0.480 0.402
Cl 0.358 0.099 0.627
Cl 0.620 0.229 0.402
Cl 0.081 0.166 0.109
Cl 0.402 0.112 0.870
Cl 0.077 0.466 0.161
Cl 0.674 0.912 0.923
Cl 0.805 0.666 0.108
Cl 0.216 0.872 0.129
Cl 0.055 0.957 0.892
Cl 0.006 0.098 0.629
Cl 0.120 0.980 0.402
Cl 0.009 0.598 0.627
Cl 0.971 0.729 0.402
Cl 0.859 0.849 0.629
Cl 0.796 0.995 0.402
Cl 0.181 0.832 0.630
Cl 0.297 0.746 0.401
Cl 0.682 0.583 0.629
Cl 0.507 0.849 0.629
Cl 0.469 0.980 0.404
Cl 0.358 0.598 0.630
Cl 0.619 0.730 0.403
Cl 0.424 0.620 0.140
Cl 0.723 0.612 0.870
Cl 0.829 0.206 0.903
Cl 0.264 0.706 0.903
Cr has 6 Cl at 2.34–2.35 Å; Sn has 4 Cl at 2.29–2.31 Å.
By those neighbours, the Cr polyhedra share edges with one another and form sheets; no two Sn share an anion. All the bonds between cations and anions together form isolated groups and sheets.

A calculation below may use another cell or other axes, or relax the structure again.

## Magnetism of Cr2SnCl10, polymorph S3

These runs look for the magnetic ground state. They fix a Hubbard U, try several fillings of the open shells, and go on to compare spin orders where there are any to compare.

Starting structure, polymorph S3, as r²SCAN+rVV10 relaxed it
atoms  volume (Å³ an atom)
52     27.710

Our DFT code, linear response in r²SCAN+U, polymorph S3, in a first state, with U in = Cr 4.0 eV, cell repeated 1×1×1
Crystal: 52 atoms, lattice volume = 1440.933 Å³
Cr (atom 40 and its equivalents): n₀ = 4.3861, χ₀ = -0.2870 eV⁻¹, χ = -0.1423 eV⁻¹, U = 3.543 eV
Cr (atom 41 and its equivalents): n₀ = 4.3905, χ₀ = -0.2866 eV⁻¹, χ = -0.1422 eV⁻¹, U = 3.543 eV
Cr (atom 42 and its equivalents): n₀ = 4.3861, χ₀ = -0.2870 eV⁻¹, χ = -0.1423 eV⁻¹, U = 3.543 eV
Cr (atom 43 and its equivalents): n₀ = 4.3892, χ₀ = -0.2867 eV⁻¹, χ = -0.1422 eV⁻¹, U = 3.545 eV
Cr (atom 44 and its equivalents): n₀ = 4.3861, χ₀ = -0.2870 eV⁻¹, χ = -0.1423 eV⁻¹, U = 3.543 eV
Cr (atom 45 and its equivalents): n₀ = 4.3893, χ₀ = -0.2867 eV⁻¹, χ = -0.1422 eV⁻¹, U = 3.545 eV
Cr (atom 46 and its equivalents): n₀ = 4.3861, χ₀ = -0.2870 eV⁻¹, χ = -0.1423 eV⁻¹, U = 3.543 eV
Cr (atom 47 and its equivalents): n₀ = 4.3904, χ₀ = -0.2866 eV⁻¹, χ = -0.1422 eV⁻¹, U = 3.543 eV

Our DFT code, linear response in r²SCAN+U, polymorph S3, in the lowest state of the search below, with U in = Cr 3.54 eV, cell repeated 1×1×1
Crystal: 52 atoms, lattice volume = 1440.933 Å³
Cr (atom 40 and its equivalents): n₀ = 4.3985, χ₀ = -0.2912 eV⁻¹, χ = -0.1436 eV⁻¹, U = 3.529 eV
Cr (atom 41 and its equivalents): n₀ = 4.4029, χ₀ = -0.2908 eV⁻¹, χ = -0.1435 eV⁻¹, U = 3.529 eV
Cr (atom 42 and its equivalents): n₀ = 4.3985, χ₀ = -0.2912 eV⁻¹, χ = -0.1436 eV⁻¹, U = 3.529 eV
Cr (atom 43 and its equivalents): n₀ = 4.4016, χ₀ = -0.2909 eV⁻¹, χ = -0.1435 eV⁻¹, U = 3.530 eV
Cr (atom 44 and its equivalents): n₀ = 4.3985, χ₀ = -0.2912 eV⁻¹, χ = -0.1436 eV⁻¹, U = 3.529 eV
Cr (atom 45 and its equivalents): n₀ = 4.4017, χ₀ = -0.2908 eV⁻¹, χ = -0.1435 eV⁻¹, U = 3.530 eV
Cr (atom 46 and its equivalents): n₀ = 4.3985, χ₀ = -0.2912 eV⁻¹, χ = -0.1436 eV⁻¹, U = 3.529 eV
Cr (atom 47 and its equivalents): n₀ = 4.4028, χ₀ = -0.2908 eV⁻¹, χ = -0.1435 eV⁻¹, U = 3.529 eV

U by element, polymorph S3. The U used comes from the state before the last search, as the mean over that element's sites, and the last column is how far it moves when recalculated in that search's lowest state
element  U used (eV)  from             change (eV)
Cr       3.54         linear response  -0.01

Occupation-matrix control in r²SCAN+U, polymorph S3, Cr with 3 electrons: 12 of 12 starts converged, and the lowest 10 end within 1 meV an ion of each other
above lowest (eV an ion)  gap (eV)  moments (μB)
0.0000                    3.06      Cr |m| 2.83 to 2.83

Our DFT code, U-ramping in r²SCAN+U, polymorph S3 (some columns)
ramp step   1: up U = 0.0000 eV  F+E_penalty+E_count = -94627.87859882 eV  (n_scf = 21, accepted)
ramp step   2: up U = 0.2500 eV  F+E_penalty+E_count = -94626.73185335 eV  (n_scf = 11, accepted)
ramp step   3: up U = 0.5000 eV  F+E_penalty+E_count = -94625.59232332 eV  (n_scf = 11, accepted)
ramp step   4: up U = 1.0000 eV  F+E_penalty+E_count = -94623.33462747 eV  (n_scf = 12, accepted)
ramp step   5: up U = 1.5000 eV  F+E_penalty+E_count = -94621.10502258 eV  (n_scf = 12, accepted)
ramp step   6: up U = 2.2500 eV  F+E_penalty+E_count = -94617.81247084 eV  (n_scf = 13, accepted)
ramp step   7: up U = 3.0000 eV  F+E_penalty+E_count = -94614.58135673 eV  (n_scf = 12, accepted)
ramp step   8: up U = 3.5400 eV  F+E_penalty+E_count = -94612.29269232 eV  (n_scf = 12, accepted)

The routes to the ground state at that U, polymorph S3. Each is named for its start, which the run is free to leave. The fillings tried have the nominal charge's count of electrons, or one within an electron of it. Where none of them beat the state that the search began with, an element's lowest filling is that state's
route                          E (eV)        gap (eV)  moments (μB)
lowest of all                  -94612.29269  3.063     Cr +2.83,+2.83,+2.83,+2.83,+2.83,+2.83,+2.83,+2.83
each element's lowest filling  -94612.29269  3.062     Cr +2.83,+2.83,+2.83,+2.83,+2.83,+2.83,+2.83,+2.83
Our code's search              -94612.29269  3.063     Cr +2.83,+2.83,+2.83,+2.83,+2.83,+2.83,+2.83,+2.83
U-ramping                      -94612.29269  3.063     Cr +2.83,+2.83,+2.83,+2.83,+2.83,+2.83,+2.83,+2.83

Unlike fillings after relaxation of the cell and atoms in r²SCAN+U+D4, polymorph S3. The spin orders are calculated on filling 1
state      atoms  volume (Å³ an atom)  space group  E (eV)        gap (eV)  moments (μB)
filling 1  52     28.754               C2/c         -94616.84472  2.952     Cr +2.86,+2.86,+2.86,+2.86,+2.86,+2.86,+2.86,+2.86
filling 2  52     28.518               C2/c         -94606.73099  2.797     Cr +0.96,+0.97,+0.96,+0.97,+0.96,+0.97,+0.96,+0.97

The same in HSE06+D4, polymorph S3
state      E (eV)        gap (eV)  moments (μB)
filling 1  -94405.79741  4.025     Cr +2.79,+2.78,+2.79,+2.78,+2.79,+2.78,+2.79,+2.78
filling 2  -94396.85985  3.421     Cr +0.92,+0.94,+0.92,+0.94,+0.93,+0.94,+0.93,+0.94

The primitive cell to which the supercells and wavevectors below refer, and its spins, polymorph S3
a =  10.3848   0.0002  -0.0048  (Å; length 10.385)
b =   0.0000  12.0297   0.0071  (Å; length 12.030)
c =   5.1941  -3.0711  11.9647  (Å; length 13.400)
element  fractional position   moment (μB)
Cr       0.5941 0.2893 0.4849  +2.86
Cr       0.4278 0.0393 0.4842  +2.86
Cr       0.9281 0.2894 0.4836  +2.86
Cr       0.0944 0.0393 0.4842  +2.86
Cr       0.5948 0.7894 0.4836  +2.86
Cr       0.4278 0.5393 0.4843  +2.86
Cr       0.9274 0.7893 0.4850  +2.86
Cr       0.0944 0.5393 0.4843  +2.86

Collinear spin orders in r²SCAN+U, polymorph S3: the lowest 14 of 33, each against parallel spins in its own supercell (rows of the matrix on the primitive cell)
supercell    spins             above parallel (meV a primitive cell)  gap (eV)
100/010/002  dddddddduuuuuuuu  0.003                                  2.95
100/010/002  ddddddddduuuuuuu  22.011                                 2.96
101/010/002  uuuduuuddddudddu  31.594                                 2.98
100/011/002  uuuuduuudddddddd  37.927                                 2.98
100/011/002  uuuuduuuddddudud  37.934                                 2.98
101/010/002  ududdduduuduuudu  38.446                                 2.98
101/011/002  dududduduuuduudu  54.479                                 3.00
100/010/001  uudduudd          62.183                                 3.02
101/010/002  dddduuuuuuuudddd  62.571                                 3.04
100/010/001  uuuudddd          63.280                                 3.02
100/010/001  ududdudu          63.288                                 3.02
100/010/002  duuudduuuudduudd  68.835                                 3.02
101/010/002  ududuudududuudud  69.107                                 3.02
100/010/001  ududdudd          76.114                                 3.00

The order that is called the lowest from here on, polymorph S3
uuuuuuuu in 100/010/001

Heisenberg fit, E = −Σ J s·s′ over pairs of unit spins within 12.5 Å, polymorph S3: 33 orders, rms energy 94.957 meV, rms miss of an order that is left out 0.560 meV
pair   distance (Å)  pairs a cell  J (meV)         error (meV)
Cr–Cr  3.46–3.47     12            6.830           0.019
Cr–Cr  6.00–6.02     22            0.314           0.013
Cr–Cr  6.02–6.02     2             0.272           0.064
Cr–Cr  6.92–6.94     12            -0.087          0.016
Cr–Cr  9.16–9.17     16            -0.001          0.012
Cr–Cr  9.18–9.19     8             not determined
Cr–Cr  10.38–10.38   8             0.002           0.011
Cr–Cr  10.41–10.41   16            -0.005          0.012
Cr–Cr  11.96–11.98   8             not determined
Cr–Cr  12.00–12.00   16            -0.005          0.008
Cr–Cr  12.03–12.03   8             0.005           0.012
Cr–Cr  12.45–12.47   16            -0.006          0.010
Cr–Cr  12.47–12.48   14            not determined
Cr–Cr  12.49–12.50   5             not determined

Our DFT code, HSE06, polymorph S3, the lowest order, run in supercell 100/010/002
Crystal: 104 atoms, lattice volume = 2990.465 Å³
Magnetization: 48.0000 μB (472.0000 up, 424.0000 down)
Absolute magnetization: 54.3332 μB (∫|ρ↑−ρ↓|, with the PAW one-centre terms)
E sigma→0 (E₀):  -188791.796387 eV

Our DFT code, HSE06, polymorph S3, a rival (dddddddduuuuuuuu in 100/010/002), run in supercell 100/010/002
Crystal: 104 atoms, lattice volume = 2990.465 Å³
Magnetization: 0.0000 μB (448.0000 up, 448.0000 down)
Absolute magnetization: 54.3333 μB (∫|ρ↑−ρ↓|, with the PAW one-centre terms)
E sigma→0 (E₀):  -188791.796392 eV

That rival above the lowest order, polymorph S3. It is the closest among the orders that fit one supercell with the lowest, kept their moments before the hybrid and differ from it in the fitted pairs' alignments. The hybrid's difference is rounded to a hundredth of a meV
functional  meV a primitive cell
r²SCAN+U    0.003
HSE06       -0.000

The lowest order after its own relaxation in r²SCAN+U+D4, polymorph S3
state         atoms  volume (Å³ an atom)  space group  E (eV)        gap (eV)  moments (μB)
lowest order  52     28.754               C2/c         -94616.84472  2.952     Cr +2.86,+2.86,+2.86,+2.86,+2.86,+2.86,+2.86,+2.86



Our DFT code, the lowest of the runs with spin–orbit coupling, polymorph S3. Fully relativistic potentials give this energy a zero of its own.
r²SCAN+U gives a shell that isn't half full too little orbital moment, in an f shell by several times, so its orbital and total moments here are unreliable
Magnetization: |M| = 23.9941 μB,  M = (+0.0384, +0.5422, +23.9879) μB
E sigma→0 (E₀):  -94549.482108 eV
--- Hubbard shell moments (per corrected site; Tr N in electrons; μ in μ_B) ---
  shell 0 (Cr): Tr N=4.3751  μ_S=(+0.0050, +0.0703, +3.1105)  μ_L=(-0.0001, -0.0003, -0.0183)  μ=(+0.0049, +0.0700, +3.0922)
  shell 1 (Cr): Tr N=4.3786  μ_S=(+0.0050, +0.0703, +3.1091)  μ_L=(-0.0000, -0.0004, -0.0183)  μ=(+0.0049, +0.0699, +3.0908)
  shell 2 (Cr): Tr N=4.3750  μ_S=(+0.0050, +0.0703, +3.1106)  μ_L=(-0.0001, -0.0003, -0.0183)  μ=(+0.0049, +0.0700, +3.0923)
  shell 3 (Cr): Tr N=4.3774  μ_S=(+0.0050, +0.0703, +3.1094)  μ_L=(-0.0000, -0.0005, -0.0183)  μ=(+0.0049, +0.0698, +3.0912)
  shell 4 (Cr): Tr N=4.3751  μ_S=(+0.0050, +0.0703, +3.1106)  μ_L=(+0.0000, -0.0004, -0.0183)  μ=(+0.0050, +0.0700, +3.0923)
  (the other shells' lines are left out)

Our DFT code, high-frequency dielectric tensor by linear response in HSE06, polymorph S3, and the hybrid's share of exact exchange
  3.071    0.000   -0.006
  0.000    3.045    0.015
 -0.006    0.015    2.580
3 / trace = 3 / 8.696 = 0.345
Our DFT code warned that the k-mesh looks too coarse for this response.

On the structure relaxed in r2SCAN+EpsX+D4, polymorph S3 (52 atoms, C2/c, 27.982 Å³ an atom). The gaps are between the points of a coarse k-mesh, and so are upper limits
method and order              E (eV)        gap (eV)  net moment (μB)  moments (μB)
r2SCAN+EpsX+D4, lowest order  -94609.68833  6.251     24.0             Cr +2.78,+2.78,+2.78,+2.78,+2.78,+2.78,+2.78,+2.78
HSE06+D4, lowest order        -94405.9894   4.127     24.0             Cr +2.75,+2.75,+2.75,+2.75,+2.75,+2.75,+2.75,+2.75

The lowest order's own cell after that relaxation, and its moments over 0.3 μB, polymorph S3
a =  10.2697   0.0006  -0.0008  (Å; length 10.270)
b =   0.0006  11.9073   0.0071  (Å; length 11.907)
c =   5.1410  -3.0396  11.8969  (Å; length 13.312)
element  fractional position   moment (μB)
Cr       0.5941 0.2891 0.4848  +2.78
Cr       0.4278 0.0392 0.4843  +2.77
Cr       0.9280 0.2894 0.4837  +2.78
Cr       0.0944 0.0392 0.4842  +2.77
Cr       0.5946 0.7893 0.4838  +2.78
Cr       0.4277 0.5392 0.4843  +2.77
Cr       0.9275 0.7891 0.4848  +2.78
Cr       0.0943 0.5392 0.4842  +2.77

### Limits

An order is the lowest only among the collinear ones that were tried, and on the one state of the open shells that they started from. Any temperature is for classical spins with fitted couplings. For an open f shell that isn't half filled, those leave out the shell's large anisotropy, and the temperature is no prediction.

## Charges and bonding of Cr2SnCl10 in polymorph S3

It is one ordered structure, in space group C2.

Bader's analysis divides space at the surfaces across which the electron density has no gradient, so that each nucleus has a basin. The basins were found in the density of all electrons, rebuilt from the projector-augmented waves, with the weights of Yu and Trinkle in critic2. The smooth valence density was then added up in them, since a grid can't resolve the cusps at the nuclei.

The cell has 52 atoms, and these vectors in Å, which fix the axes x, y and z and all fractional coordinates: a₁ = (10.2540, -0.0006, -0.0050); a₂ = (-0.0009, 11.9033, 0.0042); a₃ = (-5.1254, -3.0415, 11.8069). The density is that of r²SCAN+rVV10 in VASP at 600 eV, on a 2×2×2 mesh of k-points, and is tabulated on a grid of 150×180×192 points. A Hubbard U − J of 2.3 eV on the d shell of Cr is added, as calculated in VASP for this composition, chosen within the range tried to match HSE06's moment, and the structure is kept as it was relaxed, without a U and with the relaxation's own spins. The spins are in the lowest collinear order that was found for a cell of 52 atoms, with all parallel.

```
       N       E                     dE             d eps       ncg     rms          rms(c)
DAV:   1     0.993140828198E+04    0.99314E+04   -0.15854E+05 16768   0.541E+03
DAV:   2     0.369922742189E+04   -0.62322E+04   -0.54246E+04 15312   0.182E+03
DAV:   3     0.646280422407E+03   -0.30529E+04   -0.28496E+04 17008   0.821E+02
DAV:   4    -0.359690384639E+03   -0.10060E+04   -0.94812E+03 17756   0.550E+02
DAV:   5    -0.603039260062E+03   -0.24335E+03   -0.23535E+03 17896   0.341E+02
DAV:   6    -0.659546897284E+03   -0.56508E+02   -0.54625E+02 18064   0.177E+02    0.707E+01
DAV:   7    -0.495473608349E+03    0.16407E+03   -0.21676E+02 15728   0.146E+02    0.331E+01
DAV:   8    -0.515732312451E+03   -0.20259E+02   -0.18886E+02 18176   0.678E+01    0.298E+01
DAV:   9    -0.519608020510E+03   -0.38757E+01   -0.24685E+01 14544   0.594E+01    0.209E+01
DAV:  10    -0.520898470824E+03   -0.12905E+01   -0.18558E+01 17984   0.319E+01    0.952E+00
DAV:  11    -0.521949733801E+03   -0.10513E+01   -0.33031E+00 15160   0.230E+01    0.565E+00
DAV:  12    -0.522263775880E+03   -0.31404E+00   -0.26607E+00 18032   0.125E+01    0.416E+00
DAV:  13    -0.522179903748E+03    0.83872E-01   -0.27024E-01 15960   0.851E+00    0.200E+00
DAV:  14    -0.522179477949E+03    0.42580E-03   -0.37989E-01 17632   0.454E+00    0.135E+00
DAV:  15    -0.522175916132E+03    0.35618E-02   -0.65152E-02 17144   0.222E+00    0.914E-01
DAV:  16    -0.522168128546E+03    0.77876E-02   -0.23555E-02 16088   0.187E+00    0.393E-01
DAV:  17    -0.522165605773E+03    0.25228E-02   -0.11957E-02 18048   0.103E+00    0.195E-01
DAV:  18    -0.522164207445E+03    0.13983E-02   -0.43847E-03 16852   0.387E-01    0.147E-01
DAV:  19    -0.522162040759E+03    0.21667E-02   -0.11380E-03 15704   0.340E-01    0.126E-01
DAV:  20    -0.522161468188E+03    0.57257E-03   -0.30762E-03 15488   0.219E-01    0.804E-02
DAV:  21    -0.522161013157E+03    0.45503E-03   -0.51007E-04 14896   0.320E-01    0.645E-02
DAV:  22    -0.522160989290E+03    0.23867E-04   -0.14014E-03 14544   0.171E-01    0.593E-02
DAV:  23    -0.522161018631E+03   -0.29341E-04   -0.34950E-04 14048   0.119E-01    0.568E-02
DAV:  24    -0.522161020759E+03   -0.21275E-05   -0.11808E-05  7592   0.460E-02
   1 F= -.52216102E+03 E0= -.52216102E+03  d E =-.671020E-25  mag=    24.0015
```

This is critic2's table, with the atoms in order of atomic number. Volumes are in bohr³, each of 0.14818 Å³. The last column has the valence electrons in each basin, and the columns cp, ncp and mult, which label the sites, aren't used. Nor are Pop and Lap, the sums of the whole density and its Laplacian, which the cusps spoil.

```
* Integrated atomic properties
# Integrable properties 1 to 4
# Id   cp   ncp   Name  Z   mult     Volume            Pop             Lap          electrons
  1    1    1      Cl   17  --   2.58710964E+02  1.74788202E+01  2.86132567E+00  7.50694618E+00
  2    2    2      Cl   17  --   2.73684768E+02  1.76660173E+01 -2.12619206E+00  7.50640973E+00
  3    3    3      Cl   17  --   2.60683242E+02  1.75658311E+01 -4.64904219E+00  7.51158760E+00
  4    4    4      Cl   17  --   2.69840562E+02  1.89829204E+01 -2.98156182E+00  7.51937399E+00
  5    5    5      Cl   17  --   1.82077695E+02  1.71725887E+01 -2.24723513E+00  7.55919720E+00
  6    6    6      Cl   17  --   2.60811141E+02  1.77666922E+01  1.20067734E-01  7.51133409E+00
  7    7    7      Cl   17  --   1.88819996E+02  1.73398707E+01 -4.49403922E-01  7.56070211E+00
  8    8    8      Cl   17  --   1.98747294E+02  1.78702052E+01 -2.30646541E+00  7.56193127E+00
  9    9    9      Cl   17  --   1.88372392E+02  1.73462693E+01 -3.24375849E+00  7.56377441E+00
  10   10   10     Cl   17  --   1.98573740E+02  1.84977105E+01 -3.21122981E+00  7.56309690E+00
  11   11   11     Cl   17  --   1.98672746E+02  1.72276890E+01 -1.10270725E+00  7.56315281E+00
  12   12   12     Cl   17  --   1.88322599E+02  1.86580238E+01 -2.30108365E+00  7.56362456E+00
  13   13   13     Cl   17  --   1.88906955E+02  1.73322738E+01  1.56035099E+00  7.56080303E+00
  14   14   14     Cl   17  --   1.82792020E+02  1.74963949E+01 -1.16225793E+00  7.57203685E+00
  15   15   15     Cl   17  --   1.82192389E+02  1.72234170E+01 -1.30497182E+00  7.55923742E+00
  16   16   16     Cl   17  --   1.98275740E+02  1.73235831E+01 -1.82854844E+00  7.56186287E+00
  17   17   17     Cl   17  --   2.69787551E+02  1.72446572E+01  5.07822255E-01  7.51955807E+00
  18   18   18     Cl   17  --   2.58863005E+02  1.81385346E+01  9.74098195E-01  7.50727845E+00
  19   19   19     Cl   17  --   2.58813298E+02  1.79779923E+01  3.54717522E+00  7.50727365E+00
  20   20   20     Cl   17  --   2.69686613E+02  1.72459031E+01 -3.53567268E-02  7.51960941E+00
  21   21   21     Cl   17  --   2.69495291E+02  1.84963470E+01 -1.98626915E+00  7.51938187E+00
  22   22   22     Cl   17  --   2.73582519E+02  1.78348964E+01 -9.45125106E-01  7.50628865E+00
  23   23   23     Cl   17  --   2.61267886E+02  1.81146881E+01 -1.51470972E+00  7.51148350E+00
  24   24   24     Cl   17  --   1.83001599E+02  1.71971930E+01  8.48420337E-01  7.57215607E+00
  25   25   25     Cl   17  --   1.83241542E+02  1.73809283E+01 -1.44022393E+00  7.57401232E+00
  26   26   26     Cl   17  --   1.81825772E+02  1.73729709E+01 -4.38927564E+00  7.55773651E+00
  27   27   27     Cl   17  --   1.98784175E+02  1.76759136E+01 -2.88599336E-01  7.56046844E+00
  28   28   28     Cl   17  --   1.89287513E+02  1.73123000E+01 -8.94938552E-01  7.56246933E+00
  29   29   29     Cl   17  --   1.88239625E+02  1.75661306E+01 -1.23787501E+00  7.56356428E+00
  30   30   30     Cl   17  --   1.98405492E+02  1.76854168E+01 -1.60926297E+00  7.56287914E+00
  31   31   31     Cl   17  --   1.98158601E+02  1.74259959E+01 -6.42323195E-01  7.56290003E+00
  32   32   32     Cl   17  --   1.88319123E+02  1.78511386E+01 -1.76138561E+00  7.56365569E+00
  33   33   33     Cl   17  --   1.98639273E+02  1.72712490E+01  9.68540828E-01  7.56048072E+00
  34   34   34     Cl   17  --   1.81850757E+02  1.72845045E+01 -2.65425042E+00  7.55773074E+00
  35   35   35     Cl   17  --   1.83228325E+02  1.75195731E+01 -1.53791557E+00  7.57391133E+00
  36   36   36     Cl   17  --   1.89134214E+02  1.72929592E+01 -1.05860323E+00  7.56245090E+00
  37   37   37     Cl   17  --   2.61081970E+02  1.72522529E+01 -6.17987617E+00  7.51168557E+00
  38   38   38     Cl   17  --   2.58942240E+02  1.92303103E+01  7.55982909E+00  7.50694820E+00
  39   39   39     Cl   17  --   2.73881294E+02  1.72511853E+01  3.77549892E-01  7.50650780E+00
  40   40   40     Cl   17  --   2.73707896E+02  1.76631161E+01 -8.68204636E-01  7.50624426E+00
  41   41   41     Cr   24  --   6.01133838E+01  2.48515694E+01  2.69021300E+00  1.23099227E+01
  42   42   42     Cr   24  --   5.99639688E+01  2.60468014E+01  3.01241449E+00  1.23116829E+01
  43   43   43     Cr   24  --   6.01143890E+01  2.49675903E+01  3.08157083E+00  1.23099097E+01
  44   44   44     Cr   24  --   5.99715927E+01  2.50774386E+01  2.84172588E+00  1.23110424E+01
  45   45   45     Cr   24  --   6.01132391E+01  2.43052950E+01  2.21456725E+00  1.23099243E+01
  46   46   46     Cr   24  --   5.99678760E+01  2.68953923E+01  3.35008406E+00  1.23110805E+01
  47   47   47     Cr   24  --   6.01124401E+01  2.50011949E+01  1.95168435E+00  1.23098885E+01
  48   48   48     Cr   24  --   5.99665661E+01  2.60083148E+01  3.55484291E+00  1.23116353E+01
  49   49   49     Sn   50  --   1.08186891E+02  4.67174962E+01  1.68358141E+00  1.19533531E+01
  50   50   50     Sn   50  --   1.08198197E+02  4.72822733E+01  4.89419585E-01  1.19532863E+01
  51   51   51     Sn   50  --   1.08250245E+02  5.31981806E+01  1.30106723E+00  1.19532204E+01
  52   52   52     Sn   50  --   1.08231470E+02  5.76374987E+01  1.24623017E+01  1.19533091E+01
------------------------------------------------------------------------------------------------
  Sum                            9.72390008E+03  1.11422351E+03  1.17168497E-11  4.48000001E+02
```

critic2 took 21.7 s, reading the grids included, with 16 threads (AMD EPYC).

The basins hold 448.000 of the cell's 448 valence electrons, and fill 1440.93 of its 1440.93 Å³. An atom's charge is the valence count that the calculation gives it, less the electrons N in its basin. Its radius is that of a sphere of the basin's volume.

The moments are sums of VASP's spin density in soft-edged spheres round the atoms, as large as can be without overlapping (radii Cr 1.06 Å). They miss the spin between the spheres, so they can lie below VASP's projected moments.

| Site | Atoms | Fractional position | Valence | N | Charge (e) | Volume (Å³) | Radius (Å) | Moment in a sphere (μB) |
| --- | --- | --- | --- | --- | --- | --- | --- | --- |
| Cr1 | 1 | 0.079 0.289 0.485 | 14 | 12.310 | +1.690 | 8.91 | 1.29 | +2.75 |
| Cr2 | 1 | 0.912 0.039 0.484 | 14 | 12.312 | +1.688 | 8.89 | 1.28 | +2.75 |
| Cr3 | 1 | 0.412 0.289 0.484 | 14 | 12.310 | +1.690 | 8.91 | 1.29 | +2.75 |
| Cr4 | 1 | 0.579 0.039 0.484 | 14 | 12.311 | +1.689 | 8.89 | 1.28 | +2.75 |
| Cr5 | 1 | 0.078 0.789 0.484 | 14 | 12.310 | +1.690 | 8.91 | 1.29 | +2.75 |
| Cr6 | 1 | 0.912 0.539 0.484 | 14 | 12.311 | +1.689 | 8.89 | 1.28 | +2.75 |
| Cr7 | 1 | 0.413 0.789 0.485 | 14 | 12.310 | +1.690 | 8.91 | 1.29 | +2.75 |
| Cr8 | 1 | 0.579 0.539 0.484 | 14 | 12.312 | +1.688 | 8.89 | 1.28 | +2.75 |
| Sn1 | 1 | 0.202 0.010 0.031 | 14 | 11.953 | +2.047 | 16.03 | 1.56 | 0.00 |
| Sn2 | 1 | 0.655 0.068 0.937 | 14 | 11.953 | +2.047 | 16.03 | 1.56 | 0.00 |
| Sn3 | 1 | 0.834 0.510 0.032 | 14 | 11.953 | +2.047 | 16.04 | 1.56 | 0.00 |
| Sn4 | 1 | 0.286 0.568 0.937 | 14 | 11.953 | +2.047 | 16.04 | 1.56 | 0.00 |
| Cl1 | 1 | 0.082 0.966 0.838 | 7 | 7.507 | -0.507 | 38.34 | 2.09 | 0.00 |
| Cl2 | 1 | 0.219 0.372 0.871 | 7 | 7.506 | -0.506 | 40.56 | 2.13 | 0.00 |
| Cl3 | 1 | 0.061 0.457 0.109 | 7 | 7.512 | -0.512 | 38.63 | 2.10 | 0.00 |
| Cl4 | 1 | 0.680 0.411 0.077 | 7 | 7.519 | -0.519 | 39.99 | 2.12 | 0.00 |
| Cl5 | 1 | 0.476 0.480 0.596 | 7 | 7.559 | -0.559 | 26.98 | 1.86 | -0.02 |
| Cl6 | 1 | 0.429 0.121 0.860 | 7 | 7.511 | -0.511 | 38.65 | 2.10 | 0.00 |
| Cl7 | 1 | 0.625 0.230 0.597 | 7 | 7.561 | -0.561 | 27.98 | 1.88 | -0.02 |
| Cl8 | 1 | 0.513 0.349 0.371 | 7 | 7.562 | -0.562 | 29.45 | 1.92 | -0.02 |
| Cl9 | 1 | 0.803 0.495 0.598 | 7 | 7.564 | -0.564 | 27.91 | 1.88 | -0.02 |
| Cl10 | 1 | 0.188 0.332 0.370 | 7 | 7.563 | -0.563 | 29.43 | 1.92 | -0.02 |
| Cl11 | 1 | 0.303 0.246 0.599 | 7 | 7.563 | -0.563 | 29.44 | 1.92 | -0.02 |
| Cl12 | 1 | 0.688 0.083 0.371 | 7 | 7.564 | -0.564 | 27.91 | 1.88 | -0.02 |
| Cl13 | 1 | 0.866 0.349 0.371 | 7 | 7.561 | -0.561 | 27.99 | 1.88 | -0.02 |
| Cl14 | 1 | 0.126 0.480 0.598 | 7 | 7.572 | -0.572 | 27.09 | 1.86 | -0.02 |
| Cl15 | 1 | 0.015 0.099 0.373 | 7 | 7.559 | -0.559 | 27.00 | 1.86 | -0.02 |
| Cl16 | 1 | 0.978 0.229 0.598 | 7 | 7.562 | -0.562 | 29.38 | 1.91 | -0.02 |
| Cl17 | 1 | 0.810 0.166 0.891 | 7 | 7.520 | -0.520 | 39.98 | 2.12 | 0.00 |
| Cl18 | 1 | 0.728 0.112 0.130 | 7 | 7.507 | -0.507 | 38.36 | 2.09 | 0.00 |
| Cl19 | 1 | 0.762 0.466 0.839 | 7 | 7.507 | -0.507 | 38.35 | 2.09 | 0.00 |
| Cl20 | 1 | 0.403 0.912 0.077 | 7 | 7.520 | -0.520 | 39.96 | 2.12 | 0.00 |
| Cl21 | 1 | 0.087 0.666 0.892 | 7 | 7.519 | -0.519 | 39.94 | 2.12 | 0.00 |
| Cl22 | 1 | 0.655 0.872 0.871 | 7 | 7.506 | -0.506 | 40.54 | 2.13 | 0.00 |
| Cl23 | 1 | 0.053 0.957 0.108 | 7 | 7.511 | -0.511 | 38.72 | 2.10 | 0.00 |
| Cl24 | 1 | 0.364 0.098 0.371 | 7 | 7.572 | -0.572 | 27.12 | 1.86 | -0.02 |
| Cl25 | 1 | 0.478 0.980 0.598 | 7 | 7.574 | -0.574 | 27.15 | 1.86 | -0.02 |
| Cl26 | 1 | 0.364 0.598 0.373 | 7 | 7.558 | -0.558 | 26.94 | 1.86 | -0.02 |
| Cl27 | 1 | 0.627 0.729 0.598 | 7 | 7.561 | -0.561 | 29.46 | 1.92 | -0.02 |
| Cl28 | 1 | 0.512 0.849 0.371 | 7 | 7.562 | -0.562 | 28.05 | 1.88 | -0.02 |
| Cl29 | 1 | 0.802 0.995 0.598 | 7 | 7.564 | -0.564 | 27.89 | 1.88 | -0.02 |
| Cl30 | 1 | 0.189 0.832 0.370 | 7 | 7.563 | -0.563 | 29.40 | 1.91 | -0.02 |
| Cl31 | 1 | 0.302 0.746 0.599 | 7 | 7.563 | -0.563 | 29.36 | 1.91 | -0.02 |
| Cl32 | 1 | 0.689 0.583 0.371 | 7 | 7.564 | -0.564 | 27.91 | 1.88 | -0.02 |
| Cl33 | 1 | 0.864 0.849 0.371 | 7 | 7.561 | -0.561 | 29.44 | 1.92 | -0.02 |
| Cl34 | 1 | 0.126 0.980 0.596 | 7 | 7.558 | -0.558 | 26.95 | 1.86 | -0.02 |
| Cl35 | 1 | 0.012 0.598 0.370 | 7 | 7.574 | -0.574 | 27.15 | 1.86 | -0.02 |
| Cl36 | 1 | 0.978 0.730 0.597 | 7 | 7.562 | -0.562 | 28.03 | 1.88 | -0.02 |
| Cl37 | 1 | 0.436 0.620 0.860 | 7 | 7.512 | -0.512 | 38.69 | 2.10 | 0.00 |
| Cl38 | 1 | 0.407 0.612 0.130 | 7 | 7.507 | -0.507 | 38.37 | 2.09 | 0.00 |
| Cl39 | 1 | 0.269 0.206 0.097 | 7 | 7.506 | -0.506 | 40.58 | 2.13 | 0.00 |
| Cl40 | 1 | 0.833 0.706 0.097 | 7 | 7.506 | -0.506 | 40.56 | 2.13 | 0.00 |

For an error bar the charges were found again in r²SCAN+U with lighter settings: 500 eV, a 1×1×1 mesh, a grid of 128×144×160 points and no rVV10.

```
* Integrated atomic properties
# Integrable properties 1 to 4
# Id   cp   ncp   Name  Z   mult     Volume            Pop             Lap          electrons
  1    1    1      Cl   17  --   2.58852649E+02  1.73533068E+01 -5.79281079E-01  7.50610640E+00
  2    2    2      Cl   17  --   2.73251794E+02  1.68747910E+01  7.47936121E-01  7.50535916E+00
  3    3    3      Cl   17  --   2.61036291E+02  1.71344149E+01 -7.45642947E-01  7.51102489E+00
  4    4    4      Cl   17  --   2.69753358E+02  1.75762878E+01  5.01617674E-01  7.51856152E+00
  5    5    5      Cl   17  --   1.81968958E+02  1.77622671E+01  2.75145783E-01  7.55841245E+00
  6    6    6      Cl   17  --   2.61167445E+02  1.69045720E+01 -7.95127376E-01  7.51084132E+00
  7    7    7      Cl   17  --   1.88625712E+02  1.74408771E+01  1.26046118E+00  7.56013320E+00
  8    8    8      Cl   17  --   1.98598650E+02  1.69933045E+01 -9.22808663E-01  7.56101003E+00
  9    9    9      Cl   17  --   1.88592843E+02  1.71935165E+01 -1.27185602E+00  7.56380522E+00
  10   10   10     Cl   17  --   1.98777840E+02  1.88608703E+01 -1.11390283E+00  7.56311900E+00
  11   11   11     Cl   17  --   1.98870397E+02  1.71906397E+01 -1.33000409E+00  7.56317435E+00
  12   12   12     Cl   17  --   1.88520439E+02  1.82475429E+01  1.62730899E+00  7.56361326E+00
  13   13   13     Cl   17  --   1.88714339E+02  1.70754851E+01  2.41408121E-01  7.56017637E+00
  14   14   14     Cl   17  --   1.82686924E+02  1.73940924E+01  6.06911525E-01  7.57152508E+00
  15   15   15     Cl   17  --   1.82087655E+02  1.74141646E+01  2.35073456E-01  7.55847622E+00
  16   16   16     Cl   17  --   1.98144666E+02  1.74430304E+01 -1.69637578E-01  7.56114291E+00
  17   17   17     Cl   17  --   2.69682953E+02  1.75922458E+01  4.71437212E-01  7.51876007E+00
  18   18   18     Cl   17  --   2.59050643E+02  1.77711267E+01 -8.60757983E-01  7.50664343E+00
  19   19   19     Cl   17  --   2.58987173E+02  1.74487787E+01  9.83583963E-01  7.50657865E+00
  20   20   20     Cl   17  --   2.69631218E+02  1.68592873E+01  1.92076746E-01  7.51879088E+00
  21   21   21     Cl   17  --   2.69411512E+02  1.78470578E+01  1.35454408E+00  7.51850488E+00
  22   22   22     Cl   17  --   2.73195123E+02  1.67909658E+01  7.52917864E-02  7.50530718E+00
  23   23   23     Cl   17  --   2.61600212E+02  1.70115128E+01  2.56377331E+00  7.51095711E+00
  24   24   24     Cl   17  --   1.82896267E+02  1.72026460E+01  4.92585821E-01  7.57155516E+00
  25   25   25     Cl   17  --   1.83110118E+02  1.73042045E+01 -5.90250944E-01  7.57324351E+00
  26   26   26     Cl   17  --   1.81754687E+02  1.72724697E+01  7.24879036E-01  7.55717866E+00
  27   27   27     Cl   17  --   1.98640438E+02  1.73639796E+01  1.19625015E+00  7.55989435E+00
  28   28   28     Cl   17  --   1.89042524E+02  1.70098806E+01 -5.61311389E-02  7.56156232E+00
  29   29   29     Cl   17  --   1.88475161E+02  1.70479069E+01 -1.84988792E+00  7.56367046E+00
  30   30   30     Cl   17  --   1.98619353E+02  1.86664876E+01 -2.99154024E-01  7.56289037E+00
  31   31   31     Cl   17  --   1.98372692E+02  1.70065528E+01 -8.44947115E-01  7.56292725E+00
  32   32   32     Cl   17  --   1.88553304E+02  1.82638824E+01 -2.95903584E-01  7.56369786E+00
  33   33   33     Cl   17  --   1.98495147E+02  1.69775961E+01 -4.70865785E-01  7.55987041E+00
  34   34   34     Cl   17  --   1.81779714E+02  1.82377828E+01  1.18261816E+00  7.55724577E+00
  35   35   35     Cl   17  --   1.83078048E+02  1.72087391E+01 -1.09100078E+00  7.57307945E+00
  36   36   36     Cl   17  --   1.88889878E+02  1.72274613E+01 -9.84939766E-01  7.56163805E+00
  37   37   37     Cl   17  --   2.61429349E+02  1.68891846E+01  7.92008951E-01  7.51121435E+00
  38   38   38     Cl   17  --   2.59097576E+02  1.83226951E+01 -4.73834218E-01  7.50616377E+00
  39   39   39     Cl   17  --   2.73504830E+02  1.67994821E+01  8.15037459E-01  7.50548143E+00
  40   40   40     Cl   17  --   2.73317539E+02  1.68983947E+01 -4.75031279E-01  7.50523785E+00
  41   41   41     Cr   24  --   6.00688283E+01  2.12281424E+01  2.92796561E-01  1.23111918E+01
  42   42   42     Cr   24  --   5.99276065E+01  2.12139900E+01  3.89827597E-01  1.23131040E+01
  43   43   43     Cr   24  --   6.00692069E+01  2.10495242E+01  7.62523031E-01  1.23111539E+01
  44   44   44     Cr   24  --   5.99289104E+01  2.11438144E+01  3.77448013E-01  1.23122899E+01
  45   45   45     Cr   24  --   6.00686060E+01  2.11836763E+01  6.26091210E-01  1.23111235E+01
  46   46   46     Cr   24  --   5.99243328E+01  2.12174760E+01  3.79747398E-01  1.23122804E+01
  47   47   47     Cr   24  --   6.00678799E+01  2.15764792E+01 -1.18987356E-01  1.23111150E+01
  48   48   48     Cr   24  --   5.99303461E+01  2.11282492E+01  6.82513304E-01  1.23131062E+01
  49   49   49     Sn   50  --   1.08383700E+02  4.64402501E+01 -1.74627092E+00  1.19566244E+01
  50   50   50     Sn   50  --   1.08382729E+02  4.87802178E+01 -1.70962181E+00  1.19564079E+01
  51   51   51     Sn   50  --   1.08452572E+02  4.59862222E+01 -4.38274791E-01  1.19564646E+01
  52   52   52     Sn   50  --   1.08429941E+02  4.66245974E+01 -6.16776650E-01  1.19565695E+01
------------------------------------------------------------------------------------------------
  Sum                            9.72390008E+03  1.05345212E+03 -5.29942756E-12  4.48000006E+02
```

critic2 took 10.8 s, reading the grids included, with 16 threads (AMD EPYC).

Then they were found with those settings in the hybrid HSE06, with no U.

```
       N       E                     dE             d eps       ncg     rms          rms(c)
DAV:   1    -0.300748301531E+03   -0.30075E+03   -0.77691E+00  1776   0.169E+01    0.351E+00
DAV:   2    -0.300853872252E+03   -0.10557E+00   -0.69768E-01  2160   0.443E+00    0.417E+00
DAV:   3    -0.300856892260E+03   -0.30200E-02   -0.47331E-02  2080   0.166E+00    0.348E+00
DAV:   4    -0.300854686138E+03    0.22061E-02   -0.61698E-03  1248   0.699E-01    0.271E+00
DAV:   5    -0.300853145297E+03    0.15408E-02   -0.55526E-03  1248   0.402E-01    0.206E+00
DAV:   6    -0.300852549471E+03    0.59583E-03   -0.18710E-03   880   0.465E-01    0.155E+00
DAV:   7    -0.300852328440E+03    0.22103E-03   -0.19221E-03   736   0.402E-01    0.117E+00
DAV:   8    -0.300852253263E+03    0.75177E-04   -0.13089E-03   688   0.444E-01    0.877E-01
DAV:   9    -0.300852267944E+03   -0.14680E-04   -0.12923E-03   672   0.417E-01    0.661E-01
DAV:  10    -0.300852332338E+03   -0.64394E-04   -0.12468E-03   640   0.443E-01    0.500E-01
DAV:  11    -0.300852418216E+03   -0.85878E-04   -0.11728E-03   640   0.403E-01    0.378E-01
DAV:  12    -0.300852510694E+03   -0.92479E-04   -0.10814E-03   640   0.418E-01    0.286E-01
DAV:  13    -0.300852600716E+03   -0.90021E-04   -0.98483E-04   640   0.374E-01    0.217E-01
DAV:  14    -0.300852684843E+03   -0.84127E-04   -0.89193E-04   640   0.379E-01
   1 F= -.30085268E+03 E0= -.30085268E+03  d E =-.237544E-15  mag=    24.0000
```

```
* Integrated atomic properties
# Integrable properties 1 to 4
# Id   cp   ncp   Name  Z   mult     Volume            Pop             Lap          electrons
  1    1    1      Cl   17  --   2.58987109E+02  1.73552661E+01 -4.72627304E-01  7.50853245E+00
  2    2    2      Cl   17  --   2.73468094E+02  1.68765979E+01  7.03561160E-01  7.50749938E+00
  3    3    3      Cl   17  --   2.61143182E+02  1.71360032E+01 -6.64117656E-01  7.51306556E+00
  4    4    4      Cl   17  --   2.70114439E+02  1.75776959E+01  5.70816340E-01  7.52035420E+00
  5    5    5      Cl   17  --   1.81489098E+02  1.77519378E+01  2.61331587E-01  7.54780134E+00
  6    6    6      Cl   17  --   2.61274303E+02  1.69062115E+01 -3.18322528E-01  7.51289458E+00
  7    7    7      Cl   17  --   1.88165033E+02  1.74305729E+01  1.21114180E+00  7.54959200E+00
  8    8    8      Cl   17  --   1.98276445E+02  1.69832612E+01 -9.54879154E-01  7.55087364E+00
  9    9    9      Cl   17  --   1.88155228E+02  1.71833178E+01 -1.20265193E+00  7.55342281E+00
  10   10   10     Cl   17  --   1.98544048E+02  1.88508736E+01 -1.30528590E+00  7.55293048E+00
  11   11   11     Cl   17  --   1.98637204E+02  1.71806601E+01 -1.30414884E+00  7.55297775E+00
  12   12   12     Cl   17  --   1.88083861E+02  1.82373635E+01  1.55770822E+00  7.55324720E+00
  13   13   13     Cl   17  --   1.88251085E+02  1.70652093E+01  2.18743629E-01  7.54962304E+00
  14   14   14     Cl   17  --   1.82323870E+02  1.73838807E+01  6.22796344E-01  7.56101349E+00
  15   15   15     Cl   17  --   1.81607479E+02  1.74038480E+01  1.56642192E-01  7.54787551E+00
  16   16   16     Cl   17  --   1.97820272E+02  1.74329886E+01 -1.84964913E-01  7.55094819E+00
  17   17   17     Cl   17  --   2.70038243E+02  1.75936221E+01  3.68820478E-01  7.52051224E+00
  18   18   18     Cl   17  --   2.59180824E+02  1.77730732E+01 -8.69468548E-01  7.50906451E+00
  19   19   19     Cl   17  --   2.59115482E+02  1.74507383E+01  8.76433225E-01  7.50900537E+00
  20   20   20     Cl   17  --   2.69992349E+02  1.68606865E+01  1.97694702E-01  7.52060888E+00
  21   21   21     Cl   17  --   2.69773560E+02  1.78484441E+01  1.50908732E+00  7.52028441E+00
  22   22   22     Cl   17  --   2.73422383E+02  1.67927810E+01  4.22515197E-02  7.50744793E+00
  23   23   23     Cl   17  --   2.61696895E+02  1.70130950E+01  2.53834903E+00  7.51301069E+00
  24   24   24     Cl   17  --   1.82534354E+02  1.71924294E+01  5.50626716E-01  7.56112757E+00
  25   25   25     Cl   17  --   1.82758953E+02  1.72940397E+01 -5.77303573E-01  7.56287102E+00
  26   26   26     Cl   17  --   1.81263936E+02  1.72620288E+01  6.81637546E-01  7.54650699E+00
  27   27   27     Cl   17  --   1.98297385E+02  1.73538063E+01  1.15032177E+00  7.54963509E+00
  28   28   28     Cl   17  --   1.88593633E+02  1.69996562E+01 -1.50914325E-01  7.55113257E+00
  29   29   29     Cl   17  --   1.88031073E+02  1.70377273E+01 -1.76296443E+00  7.55327025E+00
  30   30   30     Cl   17  --   1.98395985E+02  1.86564223E+01 -3.77804571E-01  7.55272943E+00
  31   31   31     Cl   17  --   1.98146427E+02  1.69965242E+01 -8.39297330E-01  7.55274031E+00
  32   32   32     Cl   17  --   1.88110682E+02  1.82536771E+01 -3.81784960E-01  7.55333444E+00
  33   33   33     Cl   17  --   1.98149097E+02  1.69674818E+01 -4.89038759E-01  7.54961829E+00
  34   34   34     Cl   17  --   1.81288905E+02  1.82273786E+01  1.11666657E+00  7.54652587E+00
  35   35   35     Cl   17  --   1.82726707E+02  1.71986171E+01 -1.11748608E+00  7.56271478E+00
  36   36   36     Cl   17  --   1.88441707E+02  1.72172557E+01 -9.87216504E-01  7.55115594E+00
  37   37   37     Cl   17  --   2.61526985E+02  1.68907851E+01  6.66548297E-01  7.51325980E+00
  38   38   38     Cl   17  --   2.59230145E+02  1.83246392E+01 -4.20410383E-01  7.50860497E+00
  39   39   39     Cl   17  --   2.73726542E+02  1.68012793E+01  7.51277035E-01  7.50765552E+00
  40   40   40     Cl   17  --   2.73543694E+02  1.69002005E+01 -6.70062175E-01  7.50739082E+00
  41   41   41     Cr   24  --   6.10206787E+01  2.12583045E+01  3.99964166E-01  1.23412234E+01
  42   42   42     Cr   24  --   6.08809940E+01  2.12442834E+01  4.59951481E-01  1.23431753E+01
  43   43   43     Cr   24  --   6.10208372E+01  2.10797679E+01  8.33967286E-01  1.23411687E+01
  44   44   44     Cr   24  --   6.08781213E+01  2.11740029E+01  4.38032308E-01  1.23422700E+01
  45   45   45     Cr   24  --   6.10205830E+01  2.12139460E+01  6.58332977E-01  1.23412041E+01
  46   46   46     Cr   24  --   6.08736383E+01  2.12476588E+01  4.82183850E-01  1.23422909E+01
  47   47   47     Cr   24  --   6.10198591E+01  2.16068175E+01  6.06254799E-02  1.23411836E+01
  48   48   48     Cr   24  --   6.08843256E+01  2.11585974E+01  7.30551308E-01  1.23431738E+01
  49   49   49     Sn   50  --   1.07967907E+02  4.64340332E+01 -2.16889961E+00  1.19505046E+01
  50   50   50     Sn   50  --   1.07963129E+02  4.87741511E+01 -1.64210472E+00  1.19502191E+01
  51   51   51     Sn   50  --   1.08032363E+02  4.59799871E+01 -4.17869333E-01  1.19502993E+01
  52   52   52     Sn   50  --   1.08010948E+02  4.66184240E+01 -5.36440825E-01  1.19504334E+01
------------------------------------------------------------------------------------------------
  Sum                            9.72390008E+03  1.05345205E+03 -5.92648153E-12  4.48000006E+02
```

The error bar is the root of the sum of the squares of the two changes in each element's mean. It covers the settings and the choice between these two functionals, and not the choice of how to divide space.

| Element | First run (e) | Lighter settings (e) | HSE06 (e) | ± |
| --- | --- | --- | --- | --- |
| Cr | +1.689 | +1.688 | +1.658 | 0.030 |
| Sn | +2.047 | +2.043 | +2.050 | 0.007 |
| Cl | -0.543 | -0.542 | -0.537 | 0.005 |

Hirshfeld's rule divides space otherwise. It shares the density at each point among the atoms in proportion to their free, neutral densities, and usually gives smaller charges. Here it was applied to the smooth valence density of the first run.

```
* Integrated atomic properties
# Integrable properties 1 to 4
# Id   cp   ncp   Name  Z   mult     Volume            Pop             Lap          electrons
  1    1    1      Cl   17  --   2.17605520E+02  1.71052648E+01 -5.83095890E-01  7.13282750E+00
  2    2    2      Cl   17  --   2.32813329E+02  1.72895946E+01 -5.86227854E-01  7.12938903E+00
  3    3    3      Cl   17  --   2.19438454E+02  1.71831738E+01 -6.11012836E-01  7.12842802E+00
  4    4    4      Cl   17  --   2.26071895E+02  1.85886111E+01 -6.66395697E-01  7.12462871E+00
  5    5    5      Cl   17  --   1.61320243E+02  1.67519382E+01 -6.41665827E-01  7.14516337E+00
  6    6    6      Cl   17  --   2.19603322E+02  1.73842047E+01 -6.15400557E-01  7.12834301E+00
  7    7    7      Cl   17  --   1.66494901E+02  1.69201853E+01 -6.50189338E-01  7.14757892E+00
  8    8    8      Cl   17  --   1.74598363E+02  1.74490615E+01 -6.58851307E-01  7.14734971E+00
  9    9    9      Cl   17  --   1.65613660E+02  1.69230312E+01 -6.49520033E-01  7.14712851E+00
  10   10   10     Cl   17  --   1.73303245E+02  1.80746015E+01 -6.68887376E-01  7.14652778E+00
  11   11   11     Cl   17  --   1.73384193E+02  1.68045471E+01 -6.49903595E-01  7.14654900E+00
  12   12   12     Cl   17  --   1.65582222E+02  1.82348557E+01 -6.68797366E-01  7.14705330E+00
  13   13   13     Cl   17  --   1.66562038E+02  1.69125853E+01 -6.49490529E-01  7.14767244E+00
  14   14   14     Cl   17  --   1.58800130E+02  1.70647990E+01 -6.98448773E-01  7.14699400E+00
  15   15   15     Cl   17  --   1.61426920E+02  1.68027560E+01 -6.44692967E-01  7.14519415E+00
  16   16   16     Cl   17  --   1.74199989E+02  1.69024967E+01 -6.49160001E-01  7.14734493E+00
  17   17   17     Cl   17  --   2.26019608E+02  1.68503940E+01 -6.52629909E-01  7.12485863E+00
  18   18   18     Cl   17  --   2.17743761E+02  1.77648584E+01 -5.90586960E-01  7.13303709E+00
  19   19   19     Cl   17  --   2.17690289E+02  1.76042471E+01 -5.85074131E-01  7.13296047E+00
  20   20   20     Cl   17  --   2.26082724E+02  1.68516164E+01 -6.53254432E-01  7.12488446E+00
  21   21   21     Cl   17  --   2.25929533E+02  1.81019380E+01 -6.61328258E-01  7.12453659E+00
  22   22   22     Cl   17  --   2.32882242E+02  1.74586511E+01 -5.93161921E-01  7.12944605E+00
  23   23   23     Cl   17  --   2.19743902E+02  1.77321084E+01 -6.20174739E-01  7.12839519E+00
  24   24   24     Cl   17  --   1.58968245E+02  1.67655753E+01 -6.94309320E-01  7.14708390E+00
  25   25   25     Cl   17  --   1.58843597E+02  1.69474205E+01 -6.97387936E-01  7.14705434E+00
  26   26   26     Cl   17  --   1.61295165E+02  1.69538504E+01 -6.45211651E-01  7.14522994E+00
  27   27   27     Cl   17  --   1.74597515E+02  1.72562228E+01 -6.55186472E-01  7.14734061E+00
  28   28   28     Cl   17  --   1.66630273E+02  1.68909342E+01 -6.50995013E-01  7.14766069E+00
  29   29   29     Cl   17  --   1.65531616E+02  1.71431094E+01 -6.52654481E-01  7.14713692E+00
  30   30   30     Cl   17  --   1.73414976E+02  1.72624827E+01 -6.56882181E-01  7.14648747E+00
  31   31   31     Cl   17  --   1.73218902E+02  1.70030731E+01 -6.51737343E-01  7.14651934E+00
  32   32   32     Cl   17  --   1.65606484E+02  1.74280545E+01 -6.58225047E-01  7.14715891E+00
  33   33   33     Cl   17  --   1.74474053E+02  1.68515864E+01 -6.50060181E-01  7.14738337E+00
  34   34   34     Cl   17  --   1.61305470E+02  1.68653609E+01 -6.44355436E-01  7.14520563E+00
  35   35   35     Cl   17  --   1.58848555E+02  1.70861501E+01 -7.00700724E-01  7.14703843E+00
  36   36   36     Cl   17  --   1.66482916E+02  1.68716100E+01 -6.49783917E-01  7.14765976E+00
  37   37   37     Cl   17  --   2.19543029E+02  1.68696332E+01 -6.02215430E-01  7.12856287E+00
  38   38   38     Cl   17  --   2.17818593E+02  1.88567347E+01 -5.96515224E-01  7.13281179E+00
  39   39   39     Cl   17  --   2.32982611E+02  1.68748279E+01 -5.86931490E-01  7.12954767E+00
  40   40   40     Cl   17  --   2.33018969E+02  1.72868654E+01 -5.88102041E-01  7.12939416E+00
  41   41   41     Cr   24  --   1.30949324E+02  2.61202380E+01  1.97808312E+00  1.35589785E+01
  42   42   42     Cr   24  --   1.32749793E+02  2.73158331E+01  1.97280803E+00  1.35609666E+01
  43   43   43     Cr   24  --   1.30915307E+02  2.62362572E+01  1.98060140E+00  1.35589669E+01
  44   44   44     Cr   24  --   1.30096028E+02  2.63464960E+01  1.97515741E+00  1.35603825E+01
  45   45   45     Cr   24  --   1.30939636E+02  2.55739541E+01  1.97863344E+00  1.35589714E+01
  46   46   46     Cr   24  --   1.30059847E+02  2.81644677E+01  1.96772789E+00  1.35604358E+01
  47   47   47     Cr   24  --   1.30908311E+02  2.62698881E+01  1.97495452E+00  1.35589734E+01
  48   48   48     Cr   24  --   1.32774905E+02  2.72773454E+01  1.97445901E+00  1.35609260E+01
  49   49   49     Sn   50  --   2.72226583E+02  4.82461700E+01  2.45288508E+00  1.34840540E+01
  50   50   50     Sn   50  --   2.72164906E+02  4.88110025E+01  2.46136095E+00  1.34840374E+01
  51   51   51     Sn   50  --   2.72332996E+02  5.47268054E+01  2.45852476E+00  1.34838716E+01
  52   52   52     Sn   50  --   2.72290988E+02  5.91660405E+01  2.45400859E+00  1.34838705E+01
------------------------------------------------------------------------------------------------
  Sum                            9.72390008E+03  1.11422351E+03  2.34907738E-09  4.48000001E+02
```

critic2 took 19.3 s, reading the grids included, with 16 threads (AMD EPYC).

| Element | Valence | Mean N | Hirshfeld charge (e) | Bader charge (e) |
| --- | --- | --- | --- | --- |
| Cr | 14 | 13.560 | +0.440 | +1.689 |
| Sn | 14 | 13.484 | +0.516 | +2.047 |
| Cl | 7 | 7.140 | -0.140 | -0.543 |

The nominal charges are oxidation states that were assumed with the composition, and not calculated, so they need not be this structure's. Against them the mean Bader charges are Cr +1.69 for +3 (56%), Sn +2.05 for +4 (51%) and Cl -0.54 for -1 (54%).

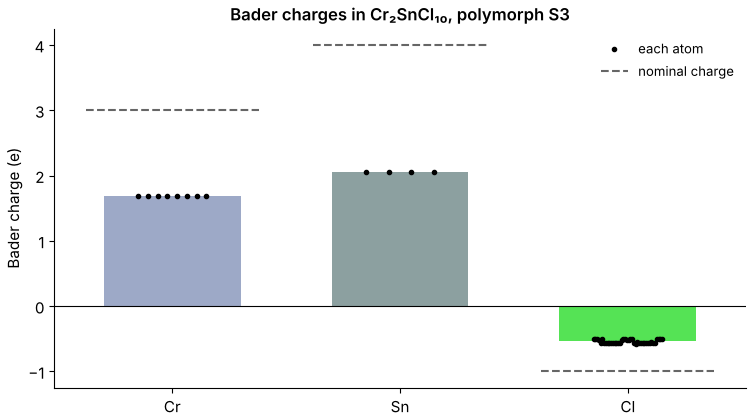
The Bader charge of each atom (dots) and each element's mean (bars), with the assumed nominal charges (dashed).

Neighbours are pairs with no third atom in the sphere that they span, and within 1.2 times either atom's nearest distance, with each distance scaled by the two covalent radii. A contact with under a fifth of the density of the densest one between the same elements is left out, as is one whose line dips twice. Along each pair's straight line the density of all electrons was interpolated, and its least value found. That lies close to the bond critical point of an unbent bond. It is low where closed shells touch, and higher where electrons are shared. Its place divides the distance into two radii.

| Pair | Distance (Å) | In the cell | Least density (e/Å³) | First radius (Å) | Second radius (Å) |
| --- | --- | --- | --- | --- | --- |
| Sn1–Cl1 | 2.292 | 1 | 0.668 | 1.08 | 1.21 |
| Sn2–Cl18 | 2.292 | 1 | 0.667 | 1.08 | 1.21 |
| Sn3–Cl19 | 2.292 | 1 | 0.668 | 1.08 | 1.21 |
| Sn4–Cl38 | 2.292 | 1 | 0.668 | 1.08 | 1.21 |
| Sn1–Cl39 | 2.295 | 1 | 0.663 | 1.08 | 1.22 |
| Sn2–Cl22 | 2.295 | 1 | 0.663 | 1.08 | 1.22 |
| Sn3–Cl40 | 2.295 | 1 | 0.663 | 1.08 | 1.22 |
| Sn4–Cl2 | 2.295 | 1 | 0.663 | 1.08 | 1.22 |
| Sn1–Cl23 | 2.300 | 1 | 0.656 | 1.08 | 1.22 |
| Sn2–Cl6 | 2.300 | 1 | 0.656 | 1.08 | 1.22 |
| Sn3–Cl3 | 2.301 | 1 | 0.656 | 1.08 | 1.22 |
| Sn4–Cl37 | 2.301 | 1 | 0.656 | 1.08 | 1.22 |
| Sn1–Cl20 | 2.306 | 1 | 0.649 | 1.08 | 1.22 |
| Sn2–Cl17 | 2.306 | 1 | 0.649 | 1.08 | 1.22 |
| Sn3–Cl4 | 2.306 | 1 | 0.649 | 1.08 | 1.22 |
| Sn4–Cl21 | 2.306 | 1 | 0.649 | 1.08 | 1.22 |
| Cr2–Cl15 | 2.338 | 1 | 0.444 | 1.03 | 1.31 |
| Cr2–Cl34 | 2.338 | 1 | 0.444 | 1.03 | 1.31 |
| Cr4–Cl29 | 2.338 | 1 | 0.445 | 1.03 | 1.31 |
| Cr4–Cl12 | 2.338 | 1 | 0.445 | 1.03 | 1.31 |
| Cr6–Cl32 | 2.338 | 1 | 0.444 | 1.03 | 1.31 |
| Cr6–Cl9 | 2.338 | 1 | 0.444 | 1.03 | 1.31 |
| Cr8–Cl5 | 2.338 | 1 | 0.444 | 1.03 | 1.31 |
| Cr8–Cl26 | 2.339 | 1 | 0.444 | 1.03 | 1.31 |
| Cr1–Cl15 | 2.340 | 1 | 0.442 | 1.03 | 1.31 |
| Cr3–Cl5 | 2.340 | 1 | 0.442 | 1.03 | 1.31 |
| Cr5–Cl34 | 2.340 | 1 | 0.442 | 1.03 | 1.31 |
| Cr7–Cl26 | 2.340 | 1 | 0.442 | 1.03 | 1.31 |
| Cr1–Cl11 | 2.342 | 1 | 0.441 | 1.03 | 1.31 |
| Cr2–Cl33 | 2.342 | 1 | 0.441 | 1.03 | 1.31 |
| Cr2–Cl16 | 2.342 | 1 | 0.441 | 1.03 | 1.31 |
| Cr3–Cl10 | 2.342 | 1 | 0.441 | 1.03 | 1.31 |
| Cr5–Cl30 | 2.342 | 1 | 0.441 | 1.03 | 1.31 |
| Cr7–Cl31 | 2.342 | 1 | 0.441 | 1.03 | 1.31 |
| Cr8–Cl27 | 2.342 | 1 | 0.441 | 1.03 | 1.31 |
| Cr8–Cl8 | 2.342 | 1 | 0.440 | 1.03 | 1.31 |
| Cr3–Cl7 | 2.343 | 1 | 0.440 | 1.03 | 1.31 |
| Cr4–Cl7 | 2.343 | 1 | 0.440 | 1.03 | 1.31 |
| Cr4–Cl28 | 2.343 | 1 | 0.440 | 1.03 | 1.31 |
| Cr6–Cl13 | 2.343 | 1 | 0.440 | 1.03 | 1.31 |
| Cr6–Cl36 | 2.343 | 1 | 0.440 | 1.03 | 1.31 |
| Cr1–Cl13 | 2.344 | 1 | 0.439 | 1.03 | 1.31 |
| Cr1–Cl16 | 2.344 | 1 | 0.438 | 1.03 | 1.31 |
| Cr2–Cl12 | 2.344 | 1 | 0.437 | 1.03 | 1.31 |
| Cr3–Cl8 | 2.344 | 1 | 0.438 | 1.03 | 1.31 |
| Cr5–Cl36 | 2.344 | 1 | 0.439 | 1.03 | 1.31 |
| Cr5–Cl33 | 2.344 | 1 | 0.438 | 1.03 | 1.31 |
| Cr7–Cl27 | 2.344 | 1 | 0.438 | 1.03 | 1.31 |
| Cr7–Cl28 | 2.344 | 1 | 0.439 | 1.03 | 1.31 |
| Cr8–Cl32 | 2.344 | 1 | 0.438 | 1.03 | 1.31 |
| Cr8–Cl9 | 2.344 | 1 | 0.438 | 1.03 | 1.31 |
| Cr1–Cl10 | 2.345 | 1 | 0.437 | 1.03 | 1.31 |
| Cr2–Cl29 | 2.345 | 1 | 0.437 | 1.03 | 1.31 |
| Cr6–Cl35 | 2.345 | 1 | 0.436 | 1.03 | 1.31 |
| Cr6–Cl14 | 2.345 | 1 | 0.436 | 1.03 | 1.31 |
| Cr3–Cl11 | 2.346 | 1 | 0.437 | 1.03 | 1.31 |
| Cr4–Cl25 | 2.346 | 1 | 0.436 | 1.03 | 1.31 |
| Cr4–Cl24 | 2.346 | 1 | 0.436 | 1.03 | 1.31 |
| Cr5–Cl31 | 2.346 | 1 | 0.437 | 1.03 | 1.31 |
| Cr7–Cl30 | 2.346 | 1 | 0.437 | 1.03 | 1.31 |
| Cr1–Cl14 | 2.350 | 1 | 0.431 | 1.03 | 1.32 |
| Cr3–Cl24 | 2.350 | 1 | 0.430 | 1.03 | 1.32 |
| Cr5–Cl35 | 2.350 | 1 | 0.430 | 1.03 | 1.32 |
| Cr7–Cl25 | 2.350 | 1 | 0.431 | 1.03 | 1.32 |

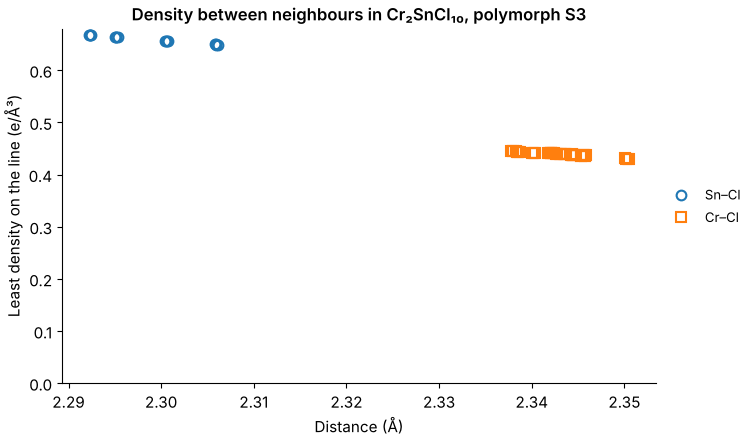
The least electron density on the straight line between each pair of neighbours, against their distance.

This is the density in e/Å³ along the densest contact of each pair of elements, against the share of the way from the first atom to the second.

| Share | Sn–Cl, 2.29 Å | Cr–Cl, 2.34 Å |
| --- | --- | --- |
| 0.15 | 27.7 | 13.5 |
| 0.20 | 16.4 | 7.61 |
| 0.25 | 7.44 | 3.48 |
| 0.30 | 3.16 | 1.54 |
| 0.35 | 1.48 | 0.758 |
| 0.40 | 0.869 | 0.491 |
| 0.45 | 0.684 | 0.447 |
| 0.50 | 0.682 | 0.512 |
| 0.55 | 0.779 | 0.654 |
| 0.60 | 0.962 | 0.874 |
| 0.65 | 1.23 | 1.18 |
| 0.70 | 1.55 | 1.57 |
| 0.75 | 1.88 | 1.96 |
| 0.80 | 2.58 | 2.58 |
| 0.85 | 7.96 | 7.26 |

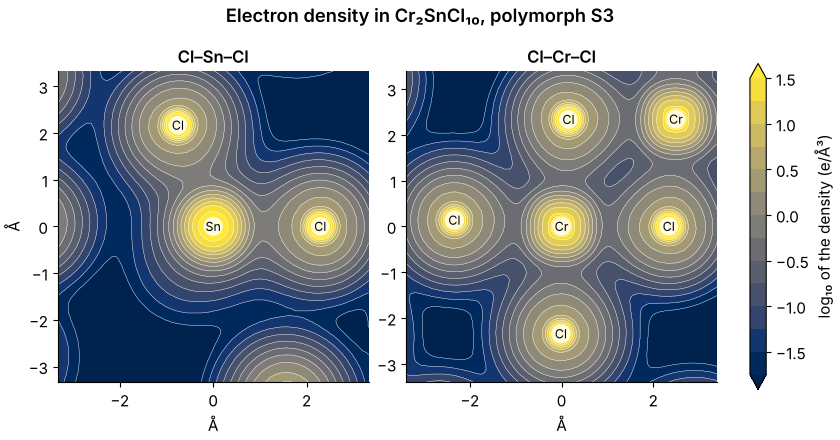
The density of all electrons in planes through Cl–Sn–Cl and Cl–Cr–Cl, with contours a quarter of a decade apart. Atoms within 0.35 Å of a plane are labelled.

The electron localisation function, ELF, is near 1 where electrons pair, 0.5 in a uniform gas, and near 0 between closed shells. It was found from the smooth valence orbitals, as the mean of the two spins', on a grid of 64×72×80 points, so it is only qualitative near a nucleus, and means nothing inside the cores. These are its values along the same lines.

| Share | Sn–Cl | Cr–Cl |
| --- | --- | --- |
| 0.25 | 0.07 | 0.59 |
| 0.30 | 0.17 | 0.39 |
| 0.35 | 0.26 | 0.17 |
| 0.40 | 0.31 | 0.10 |
| 0.45 | 0.37 | 0.24 |
| 0.50 | 0.51 | 0.54 |
| 0.55 | 0.68 | 0.78 |
| 0.60 | 0.78 | 0.86 |
| 0.65 | 0.81 | 0.88 |
| 0.70 | 0.79 | 0.87 |
| 0.75 | 0.72 | 0.82 |

| Pair | Mean ELF where the density is least |
| --- | --- |
| Sn–Cl | 0.41 |
| Cr–Cl | 0.19 |

Its maxima above 0.6 that lie over 0.45 Å from every nucleus mark bonding pairs, lone pairs, or the closed outer shell of an anion or a cation. One this close to a heavy atom can lie inside its core. In a void with almost no density the function is unreliable. Those over 0.5 Å beyond the nearest atom's covalent radius aren't listed. This is the highest beside each site.

| Nearest site | ELF | Fractional position | Distance (Å) | Next nearest | Its distance (Å) |
| --- | --- | --- | --- | --- | --- |
| Cl31 | 0.92 | 0.297 0.681 0.600 | 0.79 | Cr5 | 2.70 |
| Cl24 | 0.91 | 0.297 0.069 0.375 | 0.80 | Cr3 | 2.69 |
| Cl29 | 0.91 | 0.797 0.931 0.600 | 0.78 | Cr4 | 2.70 |
| Cl28 | 0.91 | 0.453 0.847 0.312 | 0.78 | Cr7 | 2.71 |
| Cl11 | 0.91 | 0.297 0.181 0.600 | 0.79 | Cr1 | 2.69 |
| Cl26 | 0.91 | 0.297 0.569 0.375 | 0.79 | Cr7 | 2.70 |
| Cl9 | 0.91 | 0.797 0.431 0.600 | 0.78 | Cr8 | 2.70 |
| Cl35 | 0.91 | 0.078 0.569 0.375 | 0.74 | Cr5 | 2.68 |
| Cl33 | 0.91 | 0.797 0.819 0.375 | 0.80 | Cr2 | 2.70 |
| Cl12 | 0.91 | 0.656 0.042 0.312 | 0.76 | Cr4 | 2.69 |
| Cl13 | 0.91 | 0.797 0.319 0.375 | 0.81 | Cr6 | 2.70 |
| Cl8 | 0.91 | 0.453 0.347 0.312 | 0.77 | Cr3 | 2.69 |
| Cl32 | 0.91 | 0.656 0.542 0.312 | 0.76 | Cr8 | 2.69 |
| Cl7 | 0.91 | 0.688 0.264 0.600 | 0.74 | Cr3 | 2.70 |
| Cl34 | 0.91 | 0.188 0.014 0.588 | 0.80 | Cr2 | 2.67 |
| Cl10 | 0.91 | 0.156 0.292 0.312 | 0.74 | Cr1 | 2.70 |
| Cl5 | 0.91 | 0.406 0.514 0.588 | 0.81 | Cr8 | 2.67 |
| Cl14 | 0.91 | 0.188 0.514 0.600 | 0.73 | Cr6 | 2.69 |
| Cl30 | 0.91 | 0.156 0.792 0.312 | 0.74 | Cr5 | 2.68 |
| Cl15 | 0.91 | 0.953 0.097 0.312 | 0.80 | Cl18 | 2.66 |
| Cl27 | 0.91 | 0.688 0.764 0.600 | 0.74 | Cr7 | 2.69 |
| Cl25 | 0.91 | 0.406 0.014 0.588 | 0.82 | Cr4 | 2.67 |
| Cl36 | 0.91 | 0.031 0.736 0.662 | 0.81 | Cr6 | 2.79 |
| Cl16 | 0.91 | 0.031 0.236 0.662 | 0.80 | Cr1 | 2.78 |
| Cl17 | 0.91 | 0.781 0.153 0.825 | 0.79 | Sn2 | 2.66 |
| Cl21 | 0.91 | 0.047 0.653 0.825 | 0.79 | Sn4 | 2.67 |
| Cl20 | 0.91 | 0.453 0.944 0.138 | 0.77 | Sn1 | 2.63 |
| Cl4 | 0.91 | 0.688 0.444 0.138 | 0.78 | Sn3 | 2.64 |
| Cl3 | 0.91 | 0.094 0.486 0.175 | 0.79 | Sn3 | 2.66 |
| Cl23 | 0.91 | 0.094 0.972 0.175 | 0.79 | Sn1 | 2.66 |
| Cl38 | 0.91 | 0.406 0.556 0.150 | 0.78 | Sn4 | 2.64 |
| Cl18 | 0.91 | 0.750 0.056 0.150 | 0.78 | Sn2 | 2.64 |
| Cl6 | 0.91 | 0.391 0.083 0.800 | 0.76 | Sn2 | 2.65 |
| Cl19 | 0.91 | 0.688 0.431 0.812 | 0.77 | Sn3 | 2.63 |
| Cl2 | 0.91 | 0.156 0.361 0.888 | 0.77 | Sn4 | 2.61 |
| Cl22 | 0.91 | 0.734 0.861 0.888 | 0.78 | Sn2 | 2.61 |
| Cl1 | 0.91 | 0.078 0.028 0.825 | 0.79 | Sn1 | 2.58 |
| Cl37 | 0.91 | 0.406 0.583 0.800 | 0.75 | Sn4 | 2.59 |
| Cl39 | 0.91 | 0.281 0.222 0.162 | 0.80 | Sn1 | 2.63 |
| Cl40 | 0.91 | 0.875 0.722 0.162 | 0.78 | Sn3 | 2.64 |
| Cr3 | 0.78 | 0.438 0.306 0.525 | 0.49 | Cl5 | 2.04 |
| Cr1 | 0.78 | 0.109 0.264 0.475 | 0.47 | Cl11 | 2.08 |
| Cr5 | 0.78 | 0.094 0.806 0.525 | 0.50 | Cl34 | 2.04 |
| Cr6 | 0.78 | 0.938 0.556 0.525 | 0.49 | Cl36 | 2.04 |
| Cr4 | 0.78 | 0.609 0.014 0.475 | 0.47 | Cl29 | 2.07 |
| Cr2 | 0.78 | 0.938 0.056 0.525 | 0.49 | Cl16 | 2.04 |
| Cr7 | 0.78 | 0.438 0.806 0.525 | 0.48 | Cl25 | 2.05 |
| Cr8 | 0.78 | 0.609 0.514 0.475 | 0.47 | Cl9 | 2.07 |

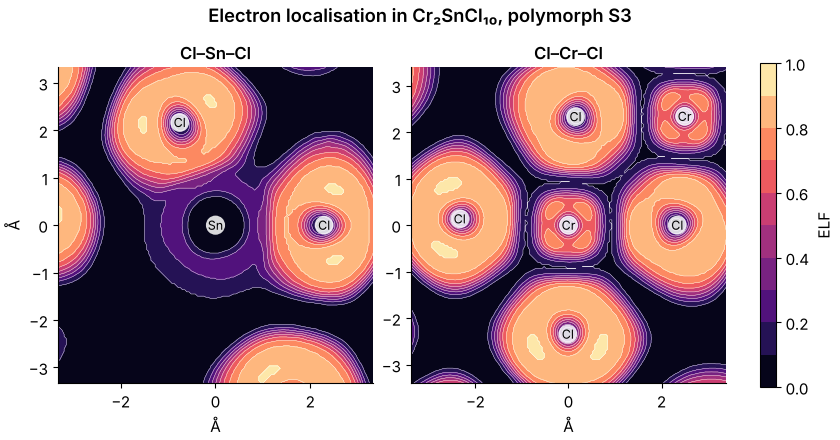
The electron localisation function of the valence electrons in planes through Cl–Sn–Cl and Cl–Cr–Cl. Atoms within 0.35 Å of a plane are labelled, and values inside their cores mean nothing. Any specks or ragged edges where the density is low are numerical noise.

VASP averages an electron's electrostatic energy in the smooth density over a small sphere round each nucleus. Between atoms of one element, a lower energy tends to bind the core electrons more tightly. It isn't a core level, which also feels exchange and correlation, and the true shape of the atom's own shells inside its sphere. So calculated core levels can split by more or less. These are VASP's values in eV, with the atoms in order of atomic number.

```
 average (electrostatic) potential at core
       1-152.1054       2-152.1282       3-152.1769       4-152.2274       5-152.2542
       6-152.1777       7-152.2503       8-152.2427       9-152.2577      10-152.2487
      11-152.2489      12-152.2572      13-152.2487      14-152.3001      15-152.2532
      16-152.2429      17-152.2256      18-152.1026      19-152.1040      20-152.2248
      21-152.2290      22-152.1278      23-152.1774      24-152.2989      25-152.3006
      26-152.2533      27-152.2433      28-152.2490      29-152.2570      30-152.2494
      31-152.2493      32-152.2572      33-152.2424      34-152.2539      35-152.3000
      36-152.2495      37-152.1753      38-152.1058      39-152.1267      40-152.1287
      41-102.9796      42-102.9500      43-102.9801      44-102.9740      45-102.9801
      46-102.9738      47-102.9804      48-102.9508      49 -85.6059      50 -85.6064
      51 -85.6070      52 -85.6071
```

| Site | Energy at the core (eV) | Below the element's mean (eV) | Madelung potential of the Bader charges (V) | Of the nominal charges (V) |
| --- | --- | --- | --- | --- |
| Cr1 | -102.980 | +0.01 | -12.05 | -21.53 |
| Cr2 | -102.950 | -0.02 | -12.33 | -22.16 |
| Cr3 | -102.980 | +0.01 | -12.05 | -21.53 |
| Cr4 | -102.974 | 0.00 | -11.99 | -21.35 |
| Cr5 | -102.980 | +0.01 | -12.05 | -21.53 |
| Cr6 | -102.974 | 0.00 | -11.99 | -21.34 |
| Cr7 | -102.980 | +0.01 | -12.05 | -21.53 |
| Cr8 | -102.951 | -0.02 | -12.33 | -22.16 |
| Sn1 | -85.606 | 0.00 | -14.91 | -28.88 |
| Sn2 | -85.606 | 0.00 | -14.91 | -28.88 |
| Sn3 | -85.607 | 0.00 | -14.91 | -28.88 |
| Sn4 | -85.607 | 0.00 | -14.91 | -28.88 |
| Cl1 | -152.105 | -0.11 | +4.56 | +9.22 |
| Cl2 | -152.128 | -0.09 | +4.49 | +9.08 |
| Cl3 | -152.177 | -0.04 | +4.86 | +9.78 |
| Cl4 | -152.227 | +0.01 | +5.44 | +10.82 |
| Cl5 | -152.254 | +0.04 | +6.88 | +12.04 |
| Cl6 | -152.178 | -0.04 | +4.86 | +9.78 |
| Cl7 | -152.250 | +0.03 | +7.05 | +12.41 |
| Cl8 | -152.243 | +0.02 | +6.89 | +12.03 |
| Cl9 | -152.258 | +0.04 | +6.95 | +12.15 |
| Cl10 | -152.249 | +0.03 | +7.18 | +12.62 |
| Cl11 | -152.249 | +0.03 | +7.18 | +12.63 |
| Cl12 | -152.257 | +0.04 | +6.94 | +12.14 |
| Cl13 | -152.249 | +0.03 | +7.05 | +12.41 |
| Cl14 | -152.300 | +0.08 | +7.67 | +13.51 |
| Cl15 | -152.253 | +0.03 | +6.88 | +12.04 |
| Cl16 | -152.243 | +0.02 | +6.89 | +12.04 |
| Cl17 | -152.226 | +0.01 | +5.44 | +10.82 |
| Cl18 | -152.103 | -0.12 | +4.56 | +9.21 |
| Cl19 | -152.104 | -0.11 | +4.56 | +9.22 |
| Cl20 | -152.225 | +0.01 | +5.44 | +10.82 |
| Cl21 | -152.229 | +0.01 | +5.45 | +10.83 |
| Cl22 | -152.128 | -0.09 | +4.49 | +9.09 |
| Cl23 | -152.177 | -0.04 | +4.86 | +9.78 |
| Cl24 | -152.299 | +0.08 | +7.67 | +13.50 |
| Cl25 | -152.301 | +0.08 | +7.69 | +13.52 |
| Cl26 | -152.253 | +0.03 | +6.87 | +12.04 |
| Cl27 | -152.243 | +0.02 | +6.88 | +12.04 |
| Cl28 | -152.249 | +0.03 | +7.06 | +12.41 |
| Cl29 | -152.257 | +0.04 | +6.94 | +12.14 |
| Cl30 | -152.249 | +0.03 | +7.18 | +12.63 |
| Cl31 | -152.249 | +0.03 | +7.18 | +12.62 |
| Cl32 | -152.257 | +0.04 | +6.95 | +12.14 |
| Cl33 | -152.242 | +0.02 | +6.88 | +12.04 |
| Cl34 | -152.254 | +0.04 | +6.88 | +12.05 |
| Cl35 | -152.300 | +0.08 | +7.68 | +13.51 |
| Cl36 | -152.250 | +0.03 | +7.07 | +12.42 |
| Cl37 | -152.175 | -0.04 | +4.86 | +9.77 |
| Cl38 | -152.106 | -0.11 | +4.56 | +9.22 |
| Cl39 | -152.127 | -0.09 | +4.49 | +9.08 |
| Cl40 | -152.129 | -0.09 | +4.49 | +9.08 |

The Madelung potentials are Ewald sums over point charges at the other nuclei. A higher one binds electrons more tightly, but it leaves out the atom's own charge and the shapes of its neighbours, so it need not follow small shifts. Their energy, E = ½ Σ qV, is -4.05 eV per atom with the Bader charges and -13.81 with the nominal ones.

## Thermal expansion and heat capacity of polymorph S3

The phonons here are calculated in the learned interatomic potential that was used for the structure search.

A harmonic crystal doesn't expand. A real one does because its frequencies change with strain, so that straining it can lower the phonons' free energy at the cost of some elastic energy. Two routes are taken. The first expands to first order about the static structure, which gives every direction. The second finds the least of the free energy over several volumes, which also gives the bulk modulus against temperature, but it keeps the static shape of the cell at each volume. Neither includes the change of frequency that the phonons' own amplitudes bring.

### Polymorph S3

The structure (C2, 52 atoms) was taken from DFT and relaxed again in the learned potential, since phonons need a structure at rest in the forces that are used. Its volume went from 27.710 to 27.467 Å³ per atom, a change of −0.9%, and the furthest that an atom moved within the cell was 0.072 Å. The conventional cell is then a = 24.311, b = 10.232 and c = 11.859 Å, with α = 90.0°, β = 104.4° and γ = 90.0°.

The force constants come from moving each of the 52 atoms of the primitive cell by ±0.02 Å along three axes, in a supercell of 1560 atoms whose shortest repeat is 36.8 Å. On a mesh of 8×6×6 wave vectors, which avoids Γ, the frequencies reach 12.67 THz and average 5.93 THz. The lowest is 0.09 THz, so none is imaginary.

The mesh's modes are spread as follows, per atom of the crystal. Each mode is divided among the elements by their shares of its kinetic energy.

| Frequency (THz) | All | Cl | Cr | Sn |
| --- | --- | --- | --- | --- |
| 0.00 to 0.42 | 0.0154 | 0.0093 | 0.0009 | 0.0052 |
| 0.42 to 0.84 | 0.1528 | 0.1071 | 0.0046 | 0.0410 |
| 0.84 to 1.27 | 0.1847 | 0.1357 | 0.0078 | 0.0412 |
| 1.27 to 1.69 | 0.1938 | 0.1574 | 0.0130 | 0.0233 |
| 1.69 to 2.11 | 0.0545 | 0.0397 | 0.0139 | 0.0009 |
| 2.11 to 2.53 | 0.0447 | 0.0331 | 0.0114 | 0.0002 |
| 2.53 to 2.96 | 0.0777 | 0.0660 | 0.0114 | 0.0003 |
| 2.96 to 3.38 | 0.1723 | 0.1604 | 0.0105 | 0.0014 |
| 3.38 to 3.80 | 0.2599 | 0.2141 | 0.0099 | 0.0359 |
| 3.80 to 4.22 | 0.1895 | 0.1531 | 0.0179 | 0.0185 |
| 4.22 to 4.65 | 0.1275 | 0.1098 | 0.0175 | 0.0002 |
| 4.65 to 5.07 | 0.0401 | 0.0313 | 0.0087 | 0.0000 |
| 5.07 to 5.49 | 0.0915 | 0.0736 | 0.0179 | 0.0000 |
| 5.49 to 5.91 | 0.0816 | 0.0607 | 0.0208 | 0.0000 |
| 5.91 to 6.34 | 0.0833 | 0.0527 | 0.0306 | 0.0000 |
| 7.18 to 7.60 | 0.0913 | 0.0907 | 0.0007 | 0.0000 |
| 7.60 to 8.03 | 0.1554 | 0.1537 | 0.0017 | 0.0000 |
| 8.03 to 8.45 | 0.0609 | 0.0601 | 0.0008 | 0.0000 |
| 8.87 to 9.29 | 0.2308 | 0.1916 | 0.0391 | 0.0000 |
| 9.72 to 10.14 | 0.0829 | 0.0396 | 0.0433 | 0.0000 |
| 10.14 to 10.56 | 0.0709 | 0.0324 | 0.0384 | 0.0001 |
| 10.56 to 10.98 | 0.0505 | 0.0210 | 0.0295 | 0.0001 |
| 10.98 to 11.41 | 0.2193 | 0.1323 | 0.0858 | 0.0011 |
| 11.41 to 11.83 | 0.0300 | 0.0120 | 0.0177 | 0.0004 |
| 11.83 to 12.25 | 0.1251 | 0.0891 | 0.0045 | 0.0315 |
| 12.25 to 12.67 | 0.1135 | 0.0811 | 0.0031 | 0.0294 |

#### Heat capacity and entropy

With x = hν/kT, a mode adds k·x²eˣ/(eˣ − 1)² to the heat capacity, k[x/(eˣ − 1) − ln(1 − e⁻ˣ)] to the entropy, and hν/2 + kT ln(1 − e⁻ˣ) to the free energy. These are averaged over the mesh, and given per atom. The mean square frequency is 49.46 THz², which corresponds to a Debye temperature of (h/k)·√(5⟨ν²⟩/3) = 436 K.

| T (K) | Free energy (meV) | Energy (meV) | Entropy (k) | Cv (k) | Cv (J/(g K)) |
| --- | --- | --- | --- | --- | --- |
| 0 | 36.76 | 36.76 | 0.0000 | 0.0000 | 0.0000 |
| 30 | 36.36 | 37.41 | 0.4043 | 0.5684 | 0.1064 |
| 40 | 35.93 | 37.98 | 0.5955 | 0.7690 | 0.1440 |
| 50 | 35.34 | 38.73 | 0.7876 | 0.9573 | 0.1793 |
| 75 | 33.13 | 41.24 | 1.2553 | 1.3630 | 0.2552 |
| 100 | 29.95 | 44.55 | 1.6945 | 1.6947 | 0.3174 |
| 125 | 25.85 | 48.50 | 2.1024 | 1.9610 | 0.3672 |
| 150 | 20.91 | 52.96 | 2.4791 | 2.1682 | 0.4060 |
| 200 | 8.76 | 62.96 | 3.1448 | 2.4487 | 0.4586 |
| 250 | −6.04 | 73.90 | 3.7107 | 2.6157 | 0.4898 |
| 300 | −23.11 | 85.41 | 4.1975 | 2.7196 | 0.5093 |
| 350 | −42.13 | 97.28 | 4.6222 | 2.7875 | 0.5220 |
| 400 | −62.87 | 109.40 | 4.9976 | 2.8339 | 0.5307 |
| 450 | −85.14 | 121.68 | 5.3334 | 2.8668 | 0.5368 |
| 500 | −108.78 | 134.09 | 5.6367 | 2.8910 | 0.5414 |
| 600 | −159.70 | 159.15 | 6.1669 | 2.9232 | 0.5474 |
| 700 | −214.84 | 184.43 | 6.6191 | 2.9431 | 0.5511 |
| 800 | −273.61 | 209.86 | 7.0131 | 2.9562 | 0.5536 |
| 900 | −335.58 | 235.37 | 7.3618 | 2.9652 | 0.5553 |
| 1000 | −400.39 | 260.95 | 7.6746 | 2.9717 | 0.5565 |

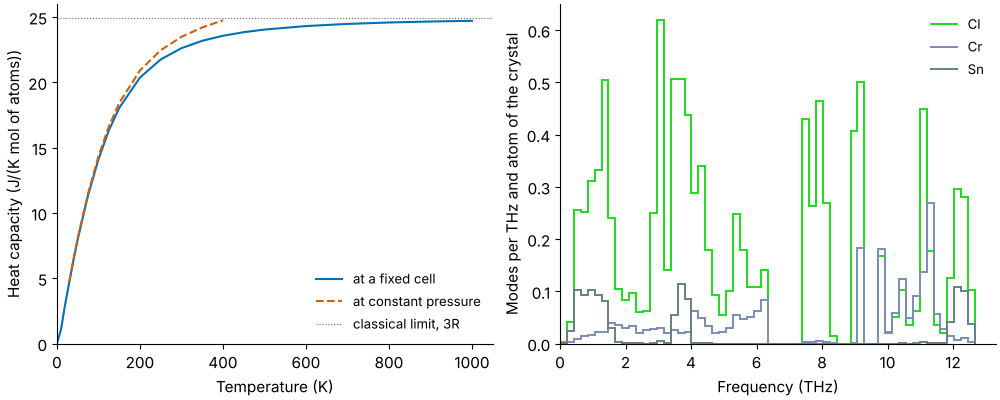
The lattice's heat capacity in S3 (left), and the density of the phonons from which it comes, divided among the elements by their shares of each mode's kinetic energy (right). The curve at constant pressure ends before the strain from warming passes 1.7% in the mean or 3% in one direction.

#### Stiffness

The cell was strained by ±0.6% in each of the six Voigt directions, with shears as engineering strains, and its atoms were relaxed each time. x, y and z are the Cartesian axes in which the conventional cell's unit vectors are a = (0.000, −0.250, 0.968), b = (1.000, 0.000, 0.000), c = (0.000, 1.000, 0.000). Stresses are in GPa, and positive in tension.

| Strain | xx | yy | zz | yz | xz | xy | Energy (meV/atom) | Largest shift (Å) |
| --- | --- | --- | --- | --- | --- | --- | --- | --- |
| +xx | 0.226 | 0.063 | 0.018 | 0.001 | 0.000 | 0.000 | 0.120 | 0.021 |
| −xx | −0.235 | −0.065 | −0.019 | −0.001 | 0.000 | 0.000 | 0.123 | 0.021 |
| +yy | 0.063 | 0.227 | 0.032 | 0.001 | 0.000 | 0.000 | 0.120 | 0.024 |
| −yy | −0.065 | −0.234 | −0.034 | −0.002 | 0.000 | 0.000 | 0.123 | 0.024 |
| +zz | 0.018 | 0.031 | 0.104 | 0.001 | 0.000 | 0.000 | 0.057 | 0.015 |
| −zz | −0.020 | −0.035 | −0.115 | −0.001 | 0.000 | 0.000 | 0.061 | 0.015 |
| +yz | 0.001 | 0.001 | 0.000 | 0.016 | 0.000 | 0.000 | 0.011 | 0.009 |
| −yz | −0.001 | −0.001 | −0.002 | −0.016 | 0.000 | 0.000 | 0.011 | 0.009 |
| +xz | 0.000 | 0.000 | −0.001 | 0.000 | 0.015 | 0.000 | 0.010 | 0.009 |
| −xz | 0.000 | 0.000 | −0.001 | 0.000 | −0.015 | 0.000 | 0.010 | 0.009 |
| +xy | 0.000 | −0.001 | 0.000 | 0.000 | 0.000 | 0.084 | 0.046 | 0.012 |
| −xy | 0.000 | −0.001 | 0.000 | 0.000 | 0.000 | −0.084 | 0.046 | 0.012 |

Each column of the stiffness is the difference between two such stresses over 0.012. So C₁₁ = (0.226 − (−0.235))/0.012 = 38.4 GPa. Making the matrix symmetric and giving it the relaxed structure's symmetry changes no entry by more than 0.1 GPa.

| C (GPa) | xx | yy | zz | yz | xz | xy |
| --- | --- | --- | --- | --- | --- | --- |
| xx | 38.4 | 10.7 | 3.2 | 0.2 | 0.0 | 0.0 |
| yy | 10.7 | 38.4 | 5.5 | 0.3 | 0.0 | 0.0 |
| zz | 3.2 | 5.5 | 18.2 | 0.2 | 0.0 | 0.0 |
| yz | 0.2 | 0.3 | 0.2 | 2.7 | 0.0 | 0.0 |
| xz | 0.0 | 0.0 | 0.0 | 0.0 | 2.5 | 0.0 |
| xy | 0.0 | 0.0 | 0.0 | 0.0 | 0.0 | 14.0 |

Its least eigenvalue is 2.5 GPa, so it resists every strain. Its inverse is the compliance S, and one over the sum of S's upper left nine entries is the static bulk modulus under even pressure, 12.5 GPa.

#### Grüneisen parameters

The force constants were calculated again in each of the twelve strained cells. A mode with eigenvector e and angular frequency ω then has γᵢ = −⟨e|∂D/∂εᵢ|e⟩/(2ω²) = −∂ln ω/∂εᵢ, where D is the dynamical matrix, and its volume parameter is the mean of γ along x, y and z. The optical modes at Γ are these. Each tensor is given the relaxed structure's symmetry, since a supercell can have less. Modes within 0.005 THz share their mean. No separate long-range electric term is added to the phonons, so the splitting of longitudinal from transverse optical modes is missing at Γ and rough near it.

| Mode | THz | Mostly | γ xx | γ yy | γ zz | γ volume |
| --- | --- | --- | --- | --- | --- | --- |
| 4 | 0.44 | Cl 75% | −0.97 | −0.79 | 10.62 | 2.95 |
| 5 | 0.50 | Cl 94% | 13.62 | 1.56 | 6.14 | 7.11 |
| 6 | 0.62 | Cl 78% | 2.17 | 0.40 | 5.67 | 2.74 |
| 7 | 0.62 | Cl 68% | 2.17 | 0.40 | 5.67 | 2.74 |
| 8 | 0.66 | Cl 59% | 3.02 | 5.72 | 4.00 | 4.25 |
| 9 | 0.67 | Cl 73% | 0.66 | 1.16 | 9.11 | 3.65 |
| 10 | 0.70 | Cl 73% | 6.52 | 4.13 | 6.09 | 5.58 |
| 11 | 0.88 | Cl 59% | 2.88 | 3.56 | 3.75 | 3.40 |
| 12 | 0.88 | Cl 59% | 2.88 | 3.56 | 3.75 | 3.40 |
| 13 | 0.97 | Cl 76% | 1.63 | 0.85 | 8.28 | 3.59 |
| 14 | 1.08 | Cl 69% | 3.21 | 3.91 | 2.72 | 3.28 |
| 15 | 1.11 | Cl 94% | 0.82 | 2.58 | 4.28 | 2.56 |
| 16 | 1.15 | Cl 54% | 1.64 | 3.51 | 4.62 | 3.26 |
| 17 | 1.17 | Cl 78% | 0.59 | 5.88 | 4.21 | 3.56 |
| 18 | 1.19 | Cl 65% | 1.94 | 3.13 | 4.46 | 3.18 |
| 19 | 1.25 | Cl 95% | 4.46 | 3.67 | 0.64 | 2.92 |
| 20 | 1.26 | Cl 80% | 3.56 | 3.26 | 4.68 | 3.84 |
| 21 | 1.27 | Cl 96% | 3.56 | 3.26 | 4.68 | 3.84 |
| 22 | 1.30 | Cl 78% | 2.80 | 2.68 | 5.44 | 3.64 |
| 23 | 1.37 | Cl 85% | 4.10 | 2.10 | 5.03 | 3.74 |
| 24 | 1.43 | Cl 88% | 4.25 | 2.78 | 3.31 | 3.45 |
| 25 | 1.44 | Cl 83% | 4.25 | 2.78 | 3.31 | 3.45 |
| 26 | 1.52 | Cl 79% | 2.86 | 4.46 | 0.92 | 2.75 |
| 27 | 1.61 | Cl 71% | 2.51 | 3.03 | 6.22 | 3.92 |
| 28 | 1.63 | Cl 76% | 0.61 | 1.61 | 1.93 | 1.38 |
| 29 | 1.64 | Cl 78% | 0.14 | 3.93 | 2.00 | 2.02 |
| 30 | 1.95 | Cl 79% | 1.40 | 1.98 | 4.28 | 2.55 |
| 31 | 2.28 | Cl 61% | 0.76 | 0.92 | 1.35 | 1.01 |
| 32 | 2.31 | Cl 84% | 2.50 | 0.44 | 1.08 | 1.34 |
| 33 | 2.32 | Cl 78% | 0.60 | 1.16 | 0.68 | 0.81 |
| 34 | 2.40 | Cl 74% | 0.77 | 1.11 | 0.82 | 0.90 |
| 35 | 2.88 | Cl 89% | 0.22 | 0.34 | 0.42 | 0.33 |
| 36 | 2.89 | Cl 68% | 0.13 | 0.91 | 0.47 | 0.50 |
| 37 | 2.94 | Cl 93% | 0.58 | 0.31 | 0.25 | 0.38 |
| 38 | 2.97 | Cl 97% | 0.21 | 0.63 | 0.53 | 0.46 |
| 39 | 2.97 | Cl 82% | 0.21 | 0.63 | 0.53 | 0.46 |
| 40 | 2.98 | Cl 81% | 1.04 | 0.85 | 0.03 | 0.64 |
| 41 | 3.02 | Cl 82% | 1.05 | 0.71 | 0.46 | 0.74 |
| 42 | 3.07 | Cl 95% | 0.58 | 0.65 | 0.63 | 0.62 |
| 43 | 3.10 | Cl 97% | 0.65 | 0.71 | 0.63 | 0.66 |
| 44 | 3.10 | Cl 100% | 0.65 | 0.71 | 0.63 | 0.66 |
| 45 | 3.15 | Cl 98% | 0.75 | 0.67 | 0.51 | 0.64 |
| 46 | 3.15 | Cl 99% | 0.75 | 0.67 | 0.51 | 0.64 |
| 47 | 3.39 | Cl 93% | 1.77 | 1.44 | 0.32 | 1.18 |
| 48 | 3.39 | Cl 92% | 0.48 | 0.51 | 0.06 | 0.35 |
| 49 | 3.40 | Cl 96% | 1.24 | 1.13 | 0.32 | 0.89 |
| 50 | 3.46 | Cl 81% | 0.10 | 0.27 | 0.10 | 0.16 |
| 51 | 3.51 | Cl 74% | −0.12 | 0.07 | 0.09 | 0.01 |
| 52 | 3.52 | Cl 97% | 1.09 | 1.37 | 0.77 | 1.07 |
| 53 | 3.54 | Cl 97% | 1.29 | 0.84 | 0.29 | 0.81 |
| 54 | 3.56 | Cl 74% | −0.01 | −0.12 | 0.16 | 0.01 |
| 55 | 3.58 | Cl 74% | 0.02 | −0.10 | 0.08 | 0.00 |
| 56 | 3.70 | Cl 76% | 0.17 | 0.28 | 0.27 | 0.24 |
| 57 | 3.70 | Cl 76% | 0.17 | 0.28 | 0.27 | 0.24 |
| 58 | 3.71 | Cl 78% | 0.17 | 0.28 | 0.27 | 0.24 |
| 59 | 3.75 | Cl 77% | 0.24 | 0.32 | 0.10 | 0.22 |
| 60 | 3.78 | Cl 91% | 1.81 | 1.77 | 0.05 | 1.21 |
| 61 | 3.89 | Cl 81% | 0.60 | 0.60 | 0.16 | 0.46 |
| 62 | 3.92 | Cl 77% | 0.26 | 0.10 | 0.06 | 0.14 |
| 63 | 3.95 | Cl 79% | 0.53 | 0.42 | 0.14 | 0.36 |
| 64 | 3.95 | Cl 79% | 0.53 | 0.42 | 0.14 | 0.36 |
| 65 | 4.08 | Cl 76% | 1.61 | 0.37 | 0.15 | 0.71 |
| 66 | 4.13 | Cl 91% | 0.94 | 1.16 | 0.23 | 0.77 |
| 67 | 4.18 | Cl 90% | 0.58 | 1.19 | 0.24 | 0.67 |
| 68 | 4.19 | Cl 83% | 0.06 | 1.15 | 0.20 | 0.47 |
| 69 | 4.24 | Cl 89% | 0.77 | 1.10 | 0.41 | 0.76 |
| 70 | 4.27 | Cl 72% | 1.00 | 0.40 | 0.18 | 0.53 |
| 71 | 4.31 | Cl 92% | 1.43 | 0.64 | 0.21 | 0.76 |
| 72 | 4.32 | Cl 96% | 1.43 | 0.64 | 0.21 | 0.76 |
| 73 | 4.33 | Cl 63% | −0.32 | 0.97 | 0.09 | 0.25 |
| 74 | 4.38 | Cl 65% | −0.14 | 1.15 | 0.33 | 0.45 |
| 75 | 4.45 | Cl 89% | 1.31 | 0.95 | 0.20 | 0.82 |
| 76 | 4.46 | Cl 83% | 1.02 | 1.12 | 0.22 | 0.79 |
| 77 | 4.61 | Cl 74% | 0.28 | 0.90 | 0.28 | 0.49 |
| 78 | 4.90 | Cl 100% | 1.52 | 1.62 | 0.30 | 1.15 |
| 79 | 4.95 | Cl 77% | 0.73 | 0.42 | −0.01 | 0.38 |
| 80 | 4.95 | Cr 55% | 0.73 | 0.42 | −0.01 | 0.38 |
| 81 | 5.15 | Cl 91% | 1.06 | 0.11 | 0.35 | 0.51 |
| 82 | 5.17 | Cl 91% | 0.04 | 1.15 | 0.41 | 0.53 |
| 83 | 5.45 | Cl 85% | 0.87 | 0.48 | 0.27 | 0.54 |
| 84 | 5.46 | Cl 86% | 0.92 | 0.52 | 0.26 | 0.57 |
| 85 | 5.57 | Cl 88% | −0.02 | 0.83 | 0.39 | 0.40 |
| 86 | 5.83 | Cl 68% | −0.35 | 0.11 | 0.17 | −0.02 |
| 87 | 5.87 | Cl 69% | 0.44 | −0.10 | 0.10 | 0.15 |
| 88 | 5.90 | Cl 69% | −0.37 | 0.14 | 0.35 | 0.04 |
| 89 | 5.91 | Cl 70% | 0.46 | −0.04 | 0.21 | 0.21 |
| 90 | 6.18 | Cl 57% | −0.41 | −0.24 | 0.13 | −0.17 |
| 91 | 6.19 | Cl 57% | −0.25 | −0.41 | 0.12 | −0.18 |
| 92 | 6.29 | Cl 65% | −0.07 | −0.07 | 0.17 | 0.01 |
| 93 | 7.43 | Cl 100% | 0.73 | 0.65 | 0.09 | 0.49 |
| 94 | 7.46 | Cl 100% | 0.70 | 0.74 | 0.19 | 0.54 |
| 95 | 7.48 | Cl 99% | 0.76 | 0.32 | 0.13 | 0.40 |
| 96 | 7.50 | Cl 99% | 0.35 | 0.81 | 0.23 | 0.46 |
| 97 | 7.53 | Cl 99% | 0.65 | 0.93 | 0.18 | 0.59 |
| 98 | 7.69 | Cl 99% | 1.13 | 0.47 | 0.17 | 0.59 |
| 99 | 7.78 | Cl 99% | 0.57 | 1.12 | 0.14 | 0.61 |
| 100 | 7.81 | Cl 99% | 0.72 | 1.05 | 0.18 | 0.65 |
| 101 | 7.87 | Cl 99% | 0.93 | 0.69 | 0.14 | 0.58 |
| 102 | 7.89 | Cl 99% | 0.58 | 1.54 | 0.19 | 0.77 |
| 103 | 7.90 | Cl 99% | 0.69 | 0.90 | 0.21 | 0.60 |
| 104 | 7.91 | Cl 99% | 1.31 | 0.60 | 0.15 | 0.69 |
| 105 | 8.01 | Cl 98% | 1.20 | 0.37 | 0.22 | 0.60 |
| 106 | 8.04 | Cl 100% | 0.17 | 1.10 | 0.29 | 0.52 |
| 107 | 8.19 | Cl 98% | 0.79 | 0.49 | 0.21 | 0.50 |
| 108 | 8.20 | Cl 99% | 0.99 | 0.38 | 0.27 | 0.54 |
| 109 | 8.93 | Cl 99% | 0.37 | 0.43 | 0.14 | 0.31 |
| 110 | 8.94 | Cl 100% | 0.48 | 0.26 | 0.19 | 0.31 |
| 111 | 8.96 | Cl 100% | 0.36 | 0.38 | 0.18 | 0.31 |
| 112 | 9.01 | Cl 100% | 0.42 | 0.45 | 0.30 | 0.39 |
| 113 | 9.07 | Cl 97% | 0.57 | 0.57 | 0.10 | 0.41 |
| 114 | 9.12 | Cl 97% | 0.56 | 0.73 | 0.13 | 0.48 |
| 115 | 9.14 | Cl 95% | 0.55 | 0.71 | 0.22 | 0.49 |
| 116 | 9.17 | Cl 55% | 0.91 | 0.91 | 0.14 | 0.65 |
| 117 | 9.23 | Cr 51% | 0.93 | 0.92 | 0.10 | 0.65 |
| 118 | 9.24 | Cr 52% | 0.84 | 0.80 | 0.13 | 0.59 |
| 119 | 9.24 | Cl 99% | 0.84 | 0.80 | 0.13 | 0.59 |
| 120 | 9.28 | Cl 55% | 0.86 | 0.91 | 0.29 | 0.69 |
| 121 | 9.78 | Cr 58% | 0.46 | 1.10 | 0.18 | 0.58 |
| 122 | 9.78 | Cr 58% | 1.10 | 0.46 | 0.13 | 0.56 |
| 123 | 9.83 | Cr 52% | 1.03 | 0.35 | 0.03 | 0.47 |
| 124 | 9.88 | Cr 51% | 0.89 | 0.63 | 0.17 | 0.56 |
| 125 | 9.91 | Cl 51% | 0.59 | 0.99 | 0.22 | 0.60 |
| 126 | 10.28 | Cr 53% | 0.45 | 0.86 | 0.14 | 0.48 |
| 127 | 10.29 | Cr 54% | 0.45 | 0.86 | 0.14 | 0.48 |
| 128 | 10.45 | Cr 54% | 0.72 | 0.39 | 0.08 | 0.40 |
| 129 | 10.59 | Cr 56% | 0.34 | 0.78 | 0.18 | 0.43 |
| 130 | 10.61 | Cr 56% | 0.77 | 0.33 | 0.15 | 0.42 |
| 131 | 10.98 | Cr 60% | 0.24 | 0.96 | 0.11 | 0.44 |
| 132 | 11.09 | Cr 53% | 0.21 | 0.70 | 0.14 | 0.35 |
| 133 | 11.13 | Cl 98% | 0.08 | 0.28 | 0.16 | 0.17 |
| 134 | 11.13 | Cr 58% | 0.08 | 0.28 | 0.16 | 0.17 |
| 135 | 11.13 | Cl 91% | 0.08 | 0.28 | 0.16 | 0.17 |
| 136 | 11.14 | Cl 99% | 0.08 | 0.28 | 0.16 | 0.17 |
| 137 | 11.17 | Cl 99% | 0.05 | 0.07 | 0.19 | 0.10 |
| 138 | 11.26 | Cr 62% | 0.75 | 0.28 | 0.13 | 0.39 |
| 139 | 11.28 | Cr 59% | 0.91 | 0.20 | 0.06 | 0.39 |
| 140 | 11.28 | Cr 59% | 0.91 | 0.20 | 0.06 | 0.39 |
| 141 | 11.37 | Cr 61% | 0.39 | 0.68 | 0.11 | 0.39 |
| 142 | 11.37 | Cr 62% | 0.55 | 0.49 | 0.12 | 0.39 |
| 143 | 11.38 | Cr 59% | 0.55 | 0.49 | 0.12 | 0.39 |
| 144 | 11.93 | Cr 49% | 0.57 | 0.56 | 0.02 | 0.39 |
| 145 | 11.95 | Cl 73% | 0.02 | −0.01 | 0.13 | 0.05 |
| 146 | 11.99 | Cl 73% | 0.02 | 0.02 | 0.20 | 0.08 |
| 147 | 12.08 | Cl 72% | 0.03 | 0.02 | 0.16 | 0.07 |
| 148 | 12.10 | Cl 74% | 0.00 | 0.11 | 0.23 | 0.11 |
| 149 | 12.12 | Cl 72% | 0.00 | 0.00 | 0.15 | 0.05 |
| 150 | 12.17 | Cl 73% | 0.02 | 0.09 | 0.25 | 0.12 |
| 151 | 12.21 | Cl 71% | 0.03 | 0.07 | 0.15 | 0.08 |
| 152 | 12.34 | Cl 73% | 0.06 | 0.10 | 0.35 | 0.17 |
| 153 | 12.37 | Cl 73% | 0.06 | 0.08 | 0.31 | 0.15 |
| 154 | 12.39 | Cl 72% | 0.12 | 0.11 | 0.34 | 0.19 |
| 155 | 12.50 | Cl 72% | 0.05 | 0.08 | 0.22 | 0.12 |
| 156 | 12.59 | Cl 66% | 0.22 | 0.23 | 0.29 | 0.25 |

Over the whole mesh, with the branches numbered by frequency at each wave vector:

| Branch | Range (THz) | Mean γ | Its standard deviation | Heat capacity at 300 K (k) | Mostly |
| --- | --- | --- | --- | --- | --- |
| 1 | 0.09 to 0.47 | 3.35 | 0.65 | 0.993 | Cl 62% |
| 2 | 0.19 to 0.50 | 3.34 | 0.61 | 1.000 | Cl 62% |
| 3 | 0.29 to 0.57 | 4.05 | 0.55 | 0.999 | Cl 70% |
| 4 | 0.47 to 0.59 | 4.26 | 0.64 | 0.999 | Cl 74% |
| 5 | 0.50 to 0.71 | 4.08 | 0.74 | 0.999 | Cl 75% |
| 6 | 0.58 to 0.75 | 3.89 | 0.58 | 0.999 | Cl 73% |
| 7 | 0.63 to 0.81 | 3.70 | 0.61 | 0.999 | Cl 71% |
| 8 | 0.65 to 0.87 | 3.51 | 0.52 | 0.999 | Cl 70% |
| 9 | 0.70 to 0.90 | 3.52 | 0.51 | 0.999 | Cl 68% |
| 10 | 0.72 to 0.95 | 3.36 | 0.47 | 0.998 | Cl 71% |
| 11 | 0.83 to 0.97 | 3.40 | 0.42 | 0.998 | Cl 71% |
| 12 | 0.89 to 1.03 | 3.21 | 0.41 | 0.998 | Cl 72% |
| 13 | 0.95 to 1.06 | 3.15 | 0.39 | 0.998 | Cl 73% |
| 14 | 1.02 to 1.14 | 3.30 | 0.29 | 0.998 | Cl 74% |
| 15 | 1.05 to 1.16 | 3.23 | 0.26 | 0.997 | Cl 76% |
| 16 | 1.07 to 1.20 | 3.24 | 0.30 | 0.997 | Cl 74% |
| 17 | 1.10 to 1.25 | 2.94 | 0.61 | 0.997 | Cl 73% |
| 18 | 1.13 to 1.29 | 3.04 | 0.49 | 0.997 | Cl 75% |
| 19 | 1.17 to 1.32 | 3.31 | 0.26 | 0.997 | Cl 79% |
| 20 | 1.22 to 1.34 | 3.38 | 0.22 | 0.996 | Cl 81% |
| 21 | 1.28 to 1.41 | 3.28 | 0.36 | 0.996 | Cl 83% |
| 22 | 1.30 to 1.43 | 3.31 | 0.28 | 0.996 | Cl 82% |
| 23 | 1.34 to 1.45 | 3.21 | 0.37 | 0.996 | Cl 82% |
| 24 | 1.37 to 1.48 | 2.95 | 0.42 | 0.996 | Cl 84% |
| 25 | 1.43 to 1.53 | 3.25 | 0.31 | 0.995 | Cl 86% |
| 26 | 1.45 to 1.57 | 3.07 | 0.42 | 0.995 | Cl 83% |
| 27 | 1.49 to 1.62 | 3.02 | 0.57 | 0.995 | Cl 78% |
| 28 | 1.54 to 1.67 | 2.81 | 0.58 | 0.995 | Cl 75% |
| 29 | 1.60 to 1.87 | 1.95 | 0.43 | 0.994 | Cl 74% |
| 30 | 1.71 to 2.01 | 1.64 | 0.44 | 0.993 | Cl 73% |
| 31 | 1.79 to 2.18 | 1.38 | 0.39 | 0.992 | Cl 74% |
| 32 | 1.90 to 2.29 | 1.08 | 0.15 | 0.990 | Cl 72% |
| 33 | 2.21 to 2.51 | 1.02 | 0.10 | 0.989 | Cl 75% |
| 34 | 2.31 to 2.72 | 0.94 | 0.14 | 0.986 | Cl 71% |
| 35 | 2.53 to 2.92 | 0.81 | 0.18 | 0.984 | Cl 74% |
| 36 | 2.61 to 2.94 | 0.62 | 0.24 | 0.983 | Cl 84% |
| 37 | 2.91 to 2.95 | 0.36 | 0.10 | 0.982 | Cl 97% |
| 38 | 2.93 to 2.99 | 0.37 | 0.09 | 0.982 | Cl 97% |
| 39 | 2.96 to 3.03 | 0.46 | 0.07 | 0.981 | Cl 96% |
| 40 | 3.00 to 3.09 | 0.53 | 0.07 | 0.981 | Cl 92% |
| 41 | 3.03 to 3.11 | 0.64 | 0.05 | 0.980 | Cl 94% |
| 42 | 3.07 to 3.13 | 0.66 | 0.04 | 0.980 | Cl 95% |
| 43 | 3.09 to 3.15 | 0.63 | 0.05 | 0.979 | Cl 95% |
| 44 | 3.11 to 3.16 | 0.64 | 0.06 | 0.979 | Cl 95% |
| 45 | 3.12 to 3.31 | 0.72 | 0.12 | 0.979 | Cl 90% |
| 46 | 3.13 to 3.45 | 0.82 | 0.14 | 0.977 | Cl 88% |
| 47 | 3.18 to 3.48 | 0.81 | 0.16 | 0.976 | Cl 90% |
| 48 | 3.30 to 3.50 | 0.72 | 0.16 | 0.976 | Cl 91% |
| 49 | 3.40 to 3.53 | 0.57 | 0.32 | 0.975 | Cl 87% |
| 50 | 3.42 to 3.54 | 0.61 | 0.26 | 0.974 | Cl 89% |
| 51 | 3.48 to 3.56 | 0.28 | 0.20 | 0.974 | Cl 80% |
| 52 | 3.49 to 3.59 | 0.43 | 0.26 | 0.974 | Cl 84% |
| 53 | 3.53 to 3.63 | 0.41 | 0.25 | 0.973 | Cl 82% |
| 54 | 3.55 to 3.65 | 0.35 | 0.25 | 0.973 | Cl 80% |
| 55 | 3.59 to 3.68 | 0.25 | 0.18 | 0.972 | Cl 78% |
| 56 | 3.63 to 3.72 | 0.28 | 0.18 | 0.972 | Cl 77% |
| 57 | 3.64 to 3.78 | 0.25 | 0.11 | 0.971 | Cl 77% |
| 58 | 3.70 to 3.79 | 0.31 | 0.15 | 0.971 | Cl 78% |
| 59 | 3.71 to 3.83 | 0.44 | 0.31 | 0.970 | Cl 80% |
| 60 | 3.73 to 3.85 | 0.48 | 0.31 | 0.970 | Cl 81% |
| 61 | 3.74 to 3.89 | 0.58 | 0.30 | 0.969 | Cl 83% |
| 62 | 3.78 to 3.92 | 0.46 | 0.25 | 0.969 | Cl 81% |
| 63 | 3.84 to 3.94 | 0.42 | 0.15 | 0.968 | Cl 81% |
| 64 | 3.88 to 3.96 | 0.35 | 0.11 | 0.968 | Cl 79% |
| 65 | 3.90 to 4.00 | 0.39 | 0.12 | 0.968 | Cl 80% |
| 66 | 3.92 to 4.08 | 0.43 | 0.15 | 0.967 | Cl 79% |
| 67 | 3.95 to 4.15 | 0.62 | 0.17 | 0.965 | Cl 84% |
| 68 | 3.95 to 4.21 | 0.61 | 0.12 | 0.964 | Cl 82% |
| 69 | 4.14 to 4.22 | 0.69 | 0.06 | 0.964 | Cl 83% |
| 70 | 4.14 to 4.26 | 0.71 | 0.08 | 0.963 | Cl 82% |
| 71 | 4.14 to 4.28 | 0.66 | 0.09 | 0.963 | Cl 81% |
| 72 | 4.17 to 4.33 | 0.67 | 0.10 | 0.962 | Cl 84% |
| 73 | 4.27 to 4.41 | 0.75 | 0.04 | 0.961 | Cl 92% |
| 74 | 4.31 to 4.43 | 0.74 | 0.07 | 0.960 | Cl 91% |
| 75 | 4.39 to 4.57 | 0.71 | 0.17 | 0.958 | Cl 85% |
| 76 | 4.47 to 4.62 | 0.65 | 0.23 | 0.957 | Cl 82% |
| 77 | 4.56 to 4.76 | 0.71 | 0.26 | 0.955 | Cl 83% |
| 78 | 4.62 to 4.96 | 0.62 | 0.33 | 0.953 | Cl 80% |
| 79 | 4.82 to 5.31 | 0.44 | 0.22 | 0.947 | Cl 74% |
| 80 | 5.02 to 5.34 | 0.49 | 0.11 | 0.944 | Cl 79% |
| 81 | 5.18 to 5.42 | 0.53 | 0.06 | 0.942 | Cl 82% |
| 82 | 5.25 to 5.46 | 0.54 | 0.09 | 0.941 | Cl 83% |
| 83 | 5.35 to 5.50 | 0.53 | 0.11 | 0.939 | Cl 80% |
| 84 | 5.39 to 5.58 | 0.48 | 0.13 | 0.938 | Cl 77% |
| 85 | 5.57 to 5.72 | 0.25 | 0.11 | 0.936 | Cl 80% |
| 86 | 5.58 to 5.76 | 0.22 | 0.10 | 0.934 | Cl 78% |
| 87 | 5.63 to 5.83 | 0.13 | 0.11 | 0.932 | Cl 72% |
| 88 | 5.80 to 6.07 | 0.00 | 0.10 | 0.929 | Cl 65% |
| 89 | 5.87 to 6.16 | −0.04 | 0.09 | 0.926 | Cl 63% |
| 90 | 5.99 to 6.18 | −0.03 | 0.08 | 0.924 | Cl 64% |
| 91 | 6.08 to 6.25 | −0.06 | 0.06 | 0.923 | Cl 62% |
| 92 | 6.12 to 6.30 | −0.01 | 0.04 | 0.921 | Cl 64% |
| 93 | 7.42 to 7.49 | 0.51 | 0.01 | 0.889 | Cl 100% |
| 94 | 7.44 to 7.50 | 0.50 | 0.03 | 0.889 | Cl 99% |
| 95 | 7.48 to 7.52 | 0.50 | 0.04 | 0.888 | Cl 99% |
| 96 | 7.49 to 7.53 | 0.51 | 0.03 | 0.888 | Cl 99% |
| 97 | 7.52 to 7.65 | 0.52 | 0.03 | 0.886 | Cl 99% |
| 98 | 7.63 to 7.71 | 0.58 | 0.02 | 0.883 | Cl 99% |
| 99 | 7.67 to 7.81 | 0.60 | 0.02 | 0.882 | Cl 99% |
| 100 | 7.70 to 7.85 | 0.61 | 0.02 | 0.880 | Cl 99% |
| 101 | 7.83 to 7.88 | 0.59 | 0.04 | 0.878 | Cl 99% |
| 102 | 7.86 to 7.92 | 0.60 | 0.06 | 0.877 | Cl 98% |
| 103 | 7.89 to 7.98 | 0.59 | 0.03 | 0.876 | Cl 99% |
| 104 | 7.90 to 8.00 | 0.60 | 0.03 | 0.876 | Cl 99% |
| 105 | 7.97 to 8.05 | 0.64 | 0.04 | 0.874 | Cl 99% |
| 106 | 8.03 to 8.10 | 0.56 | 0.03 | 0.872 | Cl 99% |
| 107 | 8.05 to 8.21 | 0.53 | 0.02 | 0.870 | Cl 99% |
| 108 | 8.08 to 8.26 | 0.52 | 0.01 | 0.869 | Cl 99% |
| 109 | 8.91 to 8.93 | 0.31 | 0.01 | 0.846 | Cl 100% |
| 110 | 8.92 to 8.94 | 0.32 | 0.01 | 0.846 | Cl 100% |
| 111 | 8.95 to 8.97 | 0.34 | 0.01 | 0.845 | Cl 100% |
| 112 | 8.98 to 9.01 | 0.37 | 0.01 | 0.844 | Cl 100% |
| 113 | 9.04 to 9.13 | 0.44 | 0.02 | 0.841 | Cl 98% |
| 114 | 9.08 to 9.16 | 0.48 | 0.01 | 0.840 | Cl 94% |
| 115 | 9.15 to 9.20 | 0.51 | 0.01 | 0.838 | Cl 96% |
| 116 | 9.18 to 9.22 | 0.59 | 0.07 | 0.837 | Cl 74% |
| 117 | 9.22 to 9.23 | 0.64 | 0.05 | 0.837 | Cl 59% |
| 118 | 9.23 to 9.24 | 0.62 | 0.06 | 0.836 | Cl 65% |
| 119 | 9.24 to 9.28 | 0.69 | 0.04 | 0.836 | Cl 56% |
| 120 | 9.26 to 9.29 | 0.70 | 0.01 | 0.835 | Cl 56% |
| 121 | 9.77 to 9.80 | 0.56 | 0.01 | 0.819 | Cr 55% |
| 122 | 9.79 to 9.84 | 0.54 | 0.03 | 0.818 | Cr 52% |
| 123 | 9.84 to 9.92 | 0.56 | 0.01 | 0.816 | Cr 51% |
| 124 | 9.86 to 9.97 | 0.56 | 0.03 | 0.814 | Cr 51% |
| 125 | 9.92 to 10.42 | 0.47 | 0.04 | 0.804 | Cr 54% |
| 126 | 10.12 to 10.43 | 0.46 | 0.03 | 0.801 | Cr 54% |
| 127 | 10.32 to 10.47 | 0.45 | 0.02 | 0.798 | Cr 54% |
| 128 | 10.41 to 10.49 | 0.45 | 0.02 | 0.796 | Cr 54% |
| 129 | 10.60 to 10.89 | 0.41 | 0.02 | 0.787 | Cr 58% |
| 130 | 10.62 to 10.95 | 0.41 | 0.01 | 0.784 | Cr 58% |
| 131 | 10.85 to 11.06 | 0.41 | 0.02 | 0.779 | Cr 59% |
| 132 | 10.99 to 11.12 | 0.39 | 0.04 | 0.776 | Cr 57% |
| 133 | 11.03 to 11.13 | 0.22 | 0.14 | 0.774 | Cl 74% |
| 134 | 11.11 to 11.13 | 0.11 | 0.05 | 0.773 | Cl 93% |
| 135 | 11.13 to 11.16 | 0.14 | 0.08 | 0.773 | Cl 89% |
| 136 | 11.14 to 11.17 | 0.15 | 0.08 | 0.772 | Cl 89% |
| 137 | 11.15 to 11.21 | 0.18 | 0.11 | 0.772 | Cl 83% |
| 138 | 11.16 to 11.26 | 0.37 | 0.04 | 0.770 | Cr 56% |
| 139 | 11.23 to 11.31 | 0.39 | 0.01 | 0.768 | Cr 60% |
| 140 | 11.25 to 11.34 | 0.40 | 0.01 | 0.767 | Cr 60% |
| 141 | 11.31 to 11.41 | 0.39 | 0.01 | 0.765 | Cr 61% |
| 142 | 11.35 to 11.42 | 0.39 | 0.01 | 0.764 | Cr 61% |
| 143 | 11.38 to 11.66 | 0.41 | 0.01 | 0.761 | Cr 60% |
| 144 | 11.52 to 11.96 | 0.35 | 0.11 | 0.750 | Cl 47% |
| 145 | 11.96 to 12.04 | 0.07 | 0.01 | 0.742 | Cl 73% |
| 146 | 11.99 to 12.06 | 0.08 | 0.04 | 0.741 | Cl 72% |
| 147 | 12.05 to 12.10 | 0.08 | 0.02 | 0.740 | Cl 73% |
| 148 | 12.06 to 12.12 | 0.07 | 0.01 | 0.739 | Cl 72% |
| 149 | 12.11 to 12.18 | 0.11 | 0.02 | 0.736 | Cl 72% |
| 150 | 12.15 to 12.22 | 0.11 | 0.01 | 0.736 | Cl 72% |
| 151 | 12.20 to 12.38 | 0.17 | 0.05 | 0.731 | Cl 70% |
| 152 | 12.34 to 12.40 | 0.16 | 0.01 | 0.729 | Cl 72% |
| 153 | 12.37 to 12.43 | 0.15 | 0.01 | 0.728 | Cl 72% |
| 154 | 12.38 to 12.45 | 0.16 | 0.02 | 0.727 | Cl 72% |
| 155 | 12.44 to 12.51 | 0.14 | 0.03 | 0.725 | Cl 71% |
| 156 | 12.46 to 12.67 | 0.19 | 0.02 | 0.723 | Cl 71% |

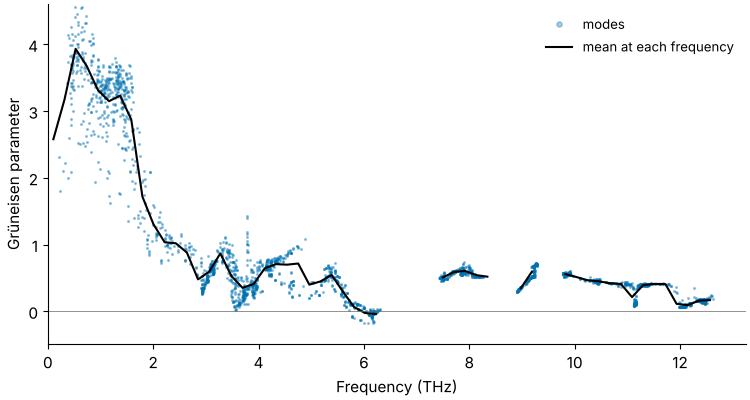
The volume Grüneisen parameters of 2,500 modes of S3 picked at random from the mesh, of which 12 lie outside the plot. A positive one softens as the crystal swells. Modes with a negative one hold 1.7% of the heat capacity at 300 K.

#### Expansion to first order

Warming at a fixed cell builds up a thermal pressure, positive in compression, whose slope with temperature is Σ c·γᵢ/V over the modes, where c is a mode's heat capacity. Letting the cell yield turns that into α = S·Σ c·γ/V. At 300 K, Cv = 2.7196 k per atom and V = 27.467 Å³ per atom, so Cv/V = 1.3670 MPa/K.

| Direction | γ, weighted by heat capacity | Thermal pressure's slope (MPa/K) | α (10⁻⁶/K) |
| --- | --- | --- | --- |
| xx | 1.059 | 1.447 | 26.63 |
| yy | 1.012 | 1.383 | 18.09 |
| zz | 1.109 | 1.516 | 73.12 |
| yz | 0.021 | 0.028 | 2.74 |
| xz | 0.000 | 0.000 | 0.03 |
| xy | 0.000 | 0.000 | 0.00 |

The first three add up to a volume coefficient of 117.8×10⁻⁶/K, and the shears are engineering strains. The tensor's principal values are 18.1, 26.6, 73.2×10⁻⁶/K. Zero-point motion alone swells the static cell by 0.74% in volume. The heat capacity at constant pressure adds T·V·α·C·α, which is 0.1041 k per atom at 300 K.

| T (K) | γ = αBV/Cv | α along a (10⁻⁶/K) | along b | along c | α volume | Volume over the static one (%) | Cp (J/(K mol of atoms)) |
| --- | --- | --- | --- | --- | --- | --- | --- |
| 30 | 3.091 | 49.11 | 12.77 | 4.86 | 70.57 | 0.852 | 4.759 |
| 40 | 2.602 | 54.76 | 14.86 | 6.65 | 80.35 | 0.928 | 6.450 |
| 50 | 2.259 | 58.14 | 16.44 | 8.10 | 86.86 | 1.012 | 8.041 |
| 75 | 1.769 | 62.53 | 19.30 | 10.83 | 96.87 | 1.242 | 11.482 |
| 100 | 1.514 | 64.71 | 21.32 | 12.82 | 103.03 | 1.493 | 14.314 |
| 125 | 1.362 | 66.04 | 22.82 | 14.30 | 107.30 | 1.756 | 16.606 |
| 150 | 1.267 | 66.93 | 23.92 | 15.40 | 110.37 | 2.028 | 18.409 |
| 200 | 1.162 | 68.04 | 25.33 | 16.80 | 114.28 | 2.591 | 20.904 |
| 250 | 1.109 | 68.66 | 26.14 | 17.60 | 116.49 | 3.168 | 22.453 |
| 300 | 1.079 | 69.03 | 26.63 | 18.09 | 117.84 | 3.754 | 23.477 |
| 350 | 1.060 | 69.27 | 26.94 | 18.40 | 118.71 | 4.346 | 24.201 |
| 400 | 1.048 | 69.44 | 27.16 | 18.62 | 119.30 | 4.941 | 24.745 |

Under 30 K the mesh is too coarse for the few modes that count. By 450 K the strain from warming has passed 1.7% in the mean or 3% in one direction, and a theory of first order gives no value.

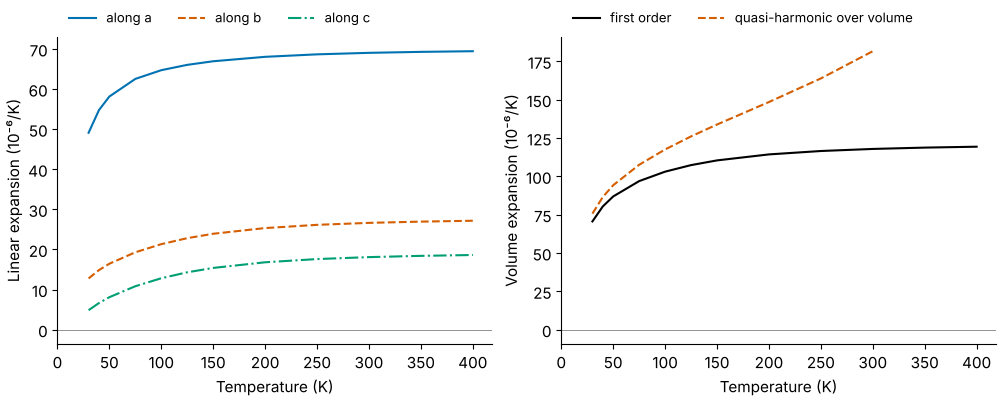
The coefficients of thermal expansion of S3, along the conventional cell's axes to first order (left) and of its volume (right). The first-order curves end before the strain from warming passes 1.7% in the mean or 3% in one direction. The quasi-harmonic curve ends where its least free energy leaves the volumes in the fit, or at 1,000 K.

#### The quasi-harmonic approximation over volume

At each of these volumes the cell's shape and the atoms were relaxed in the static potential, and the phonons were calculated again. Energies are in meV per atom, the static one being measured from the static minimum.

| Change (%) | Volume (Å³/atom) | Static energy | Static pressure (GPa) | Lowest mode (THz) | Mean (THz) | Phonons' free energy at 0 K | 300 K | 600 K | 900 K | In the fit |
| --- | --- | --- | --- | --- | --- | --- | --- | --- | --- | --- |
| −3.5 | 26.505 | 1.47 | 0.519 | 0.12 | 6.024 | 37.37 | −20.27 | −154.19 | −327.35 | yes |
| −2.0 | 26.917 | 0.46 | 0.276 | 0.11 | 5.979 | 37.09 | −21.51 | −156.59 | −330.93 | yes |
| −1.0 | 27.192 | 0.11 | 0.131 | 0.10 | 5.951 | 36.92 | −22.30 | −158.12 | −333.22 | yes |
| 0.0 | 27.467 | 0.00 | 0.000 | 0.09 | 5.925 | 36.76 | −23.11 | −159.71 | −335.59 | yes |
| 1.0 | 27.741 | 0.10 | −0.119 | 0.09 | 5.900 | 36.60 | −23.90 | −161.26 | −337.90 | yes |
| 2.0 | 28.016 | 0.40 | −0.225 | 0.08 | 5.877 | 36.46 | −24.68 | −162.79 | −340.19 | yes |
| 3.5 | 28.428 | 1.16 | −0.362 | 0.08 | 5.845 | 36.26 | −25.85 | −165.09 | −343.62 | yes |
| 5.0 | 28.840 | 2.24 | −0.473 | 0.06 | 5.817 | 36.09 | −27.03 | −167.41 | −347.10 | yes |
| 7.0 | 29.389 | 4.06 | −0.581 | 0.03 | 5.786 | 35.89 | −28.55 | −170.41 | −351.59 | no |
| 9.5 | 30.076 | 6.73 | −0.656 | 0.04i | 5.758 | 35.72 | −30.29 | −173.83 | −356.69 | no |

Modes that are imaginary or under 0.1 THz are left out of the sums, and take their entropy with them. So the fit uses the longest run of volumes round the static one in which a real lowest mode keeps a third of its frequency, the share that is left out changes by under 0.05%, the cell relaxed, and the results lie on smooth curves.

The static energy is fitted by a third-order Birch–Murnaghan curve, which gives the calculated pressures within 0.01 GPa, and the phonons' free energy by a parabola, which misses it at 300 K by at most 0.010 meV per atom. Their sum F is least at the equilibrium volume. There B = V·∂²F/∂V², α = (∂s/∂V)/B with s the entropy, and Cp = Cv + T·V·B·α².

| T (K) | Volume (Å³/atom) | B (GPa) | α volume (10⁻⁶/K) | The same to first order | Cp (J/(K mol of atoms)) |
| --- | --- | --- | --- | --- | --- |
| 0 | 27.6686 | 12.1 | 0.0 | 0.0 | 0.000 |
| 50 | 27.7491 | 11.7 | 94.2 | 86.9 | 8.101 |
| 75 | 27.8192 | 11.3 | 107.5 | 96.9 | 11.554 |
| 100 | 27.8980 | 11.0 | 117.5 | 103.0 | 14.407 |
| 125 | 27.9832 | 10.6 | 126.0 | 107.3 | 16.725 |
| 150 | 28.0742 | 10.3 | 133.8 | 110.4 | 18.559 |
| 200 | 28.2727 | 9.5 | 148.4 | 114.3 | 21.137 |
| 250 | 28.4945 | 8.8 | 163.8 | 116.5 | 22.813 |
| 300 | 28.7408 | 8.0 | 181.6 | 117.8 | 24.025 |

By 350 K the least free energy has left the volumes in the fit, and no value is given.

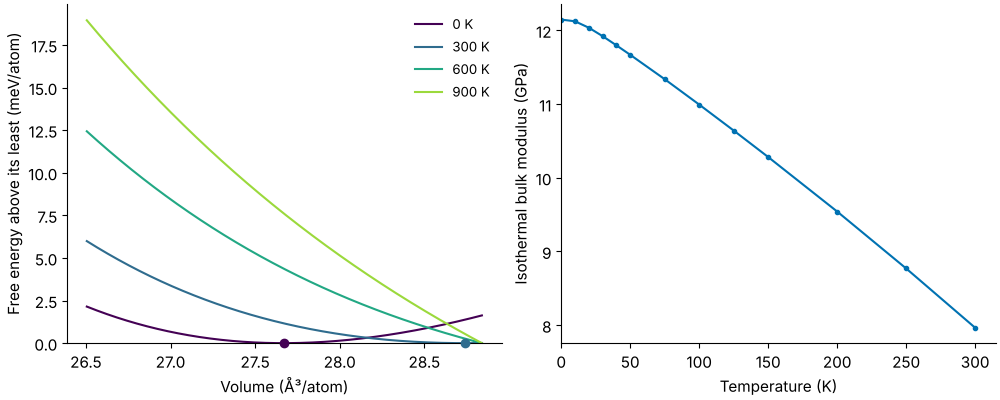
The fitted quasi-harmonic free energy of S3 against volume, each curve measured from its own lowest value, with a dot on each minimum that lies inside the range (left). The bulk modulus is the curvature at the minimum (right).

#### Error bars

The first-order calculation was repeated with a supercell of 728 atoms, a mesh of 6×4×4 and strains of ±1.0%. Its lowest mode is 0.17 THz. At 300 K the two runs give the following.

| Run | α along a (10⁻⁶/K) | along b | along c | α volume | γ = αBV/Cv | Static B (GPa) | Cp (J/(K mol of atoms)) | Entropy (J/(K mol of atoms)) |
| --- | --- | --- | --- | --- | --- | --- | --- | --- |
| Main | 69.03 | 26.63 | 18.09 | 117.84 | 1.08 | 12.51 | 23.48 | 34.90 |
| Repeated | 68.57 | 26.30 | 18.62 | 117.71 | 1.08 | 12.53 | 23.48 | 34.91 |

The fit over volume was repeated without an outer volume.

| Fit | B (GPa) | α volume (10⁻⁶/K) |
| --- | --- | --- |
| All volumes | 7.96 | 181.57 |
| Without the smallest | 7.72 | 188.36 |

| Value | Source | Arithmetic | Change |
| --- | --- | --- | --- |
| Volume expansion, first order (10⁻⁶/K) | supercell, mesh and strain | 117.71 − 117.84 | −0.13 |
| Volume expansion, first order (10⁻⁶/K) | the two theories | 181.57 − 117.84 | 63.73 |
| Volume expansion, quasi-harmonic over volume (10⁻⁶/K) | the two theories | 117.84 − 181.57 | −63.73 |
| Volume expansion, quasi-harmonic over volume (10⁻⁶/K) | the fit's range | 188.36 − 181.57 | 6.79 |
| Grüneisen parameter, αBV/Cv | supercell, mesh and strain | 1.08 − 1.08 | 0.00 |
| Grüneisen parameter, αBV/Cv | the two theories | 63.73 × 0.0092, which is BV/Cv in 10⁶ K | 0.59 |
| Cp (J/(K mol of atoms)) | supercell, mesh and strain | 23.48 − 23.48 | 0.00 |
| Cp (J/(K mol of atoms)) | the expansion's bar | 2 × 63.73/117.84 × 0.87, which is Cp − Cv | 0.94 |
| Vibrational entropy (J/(K mol of atoms)) | supercell, mesh and strain | 34.91 − 34.90 | 0.01 |
| Static bulk modulus (GPa) | supercell, mesh and strain | 12.53 − 12.51 | 0.02 |
| Bulk modulus, quasi-harmonic over volume (GPa) | the fit's range | 7.72 − 7.96 | −0.24 |

A value's bar is the root of the sum of the squares of its changes, and at least one in the last place that is printed.

### The polymorph's values

| At 300 K | Value | Error bar | The bar covers |
| --- | --- | --- | --- |
| Volume expansion, first order (10⁻⁶/K) | 117.8 | ±63.7 | supercell, mesh and strain; the two theories |
| Volume expansion, quasi-harmonic over volume (10⁻⁶/K) | 181.6 | ±64.1 | the two theories; the fit's range |
| Grüneisen parameter, αBV/Cv | 1.08 | ±0.59 | supercell, mesh and strain; the two theories |
| Cp (J/(K mol of atoms)) | 23.48 | ±0.94 | supercell, mesh and strain; the expansion's bar |
| Vibrational entropy (J/(K mol of atoms)) | 34.90 | ±0.01 | supercell, mesh and strain |
| Static bulk modulus (GPa) | 12.5 | ±0.1 | supercell, mesh and strain |
| Bulk modulus, quasi-harmonic over volume (GPa) | 8.0 | ±0.2 | the fit's range |
| Cp (J/(g K)) | 0.529 | ±0.021 | supercell, mesh and strain; the expansion's bar |
| Debye temperature of the hot limit, from the mean square frequency (K) | 436 | not calculated | nothing |

The linear expansion of S3 at 300 K, to first order and in 10⁻⁶/K, is:

| Run | Along a | Along b | Along c | Least principal value | Middle | Greatest |
| --- | --- | --- | --- | --- | --- | --- |
| Main | 69.0 | 26.6 | 18.1 | 18.1 | 26.6 | 73.2 |
| Repeated with other settings | 68.6 | 26.3 | 18.6 | 18.6 | 26.3 | 72.8 |

As a test, six supercells were drawn from the harmonic phonons' own distribution of displacements, with zero-point motion. This is the rms force that the harmonic constants miss in them, as a share of the whole, at the first of 100, 300 and 600 K where it passes 40%. The test's supercell is smaller than the phonons', and has harmonic constants of its own. A large share need not shift an element's mean frequency much.

| T (K) | All atoms of S3 | Cl | Cr | Sn |
| --- | --- | --- | --- | --- |
| 300 | 49% | 56% | 23% | 48% |

No bar covers anharmonicity beyond the quasi-harmonic level or the functional's error. The potential has no spins, so magnetic order, its heat capacity and its coupling to the lattice are left out. In S3 49% of the rms force at 300 K isn't harmonic, so its values at that temperature and above are rough. No separate long-range electric term is added to the phonons, so the splitting of longitudinal from transverse optical modes is missing at Γ and rough near it. Values above room temperature assume that the phase survives.

The route over volume fits a parabola to the phonons' free energy and entropy. On the same volumes, other polynomials give:

| T (K) | Fit | Volume expansion (10⁻⁶/K) | Bulk modulus (GPa) |
| --- | --- | --- | --- |
| 300 | Parabola, as above | 181.6 | 8.0 |
| 300 | Cubic | 196.1 | 7.5 |
| 300 | Quartic | 209.3 | 7.0 |

So these quasi-harmonic values hang on the fit's order, which no bar covers. The higher orders also follow the noise more, so they don't replace the parabola's.

## Thermal conductivity of the lattice of polymorph S3

The phonons here are calculated in the learned interatomic potential that was used for the structure search.

Phonons carry heat in two ways. Each mode travels as a particle until it is scattered, which gives κ = Σ c·v·v·τ/V from its heat capacity c, group velocity v and lifetime τ. Where branches lie closer together than their widths, heat also passes between them like a wave. That second part, the coherence, comes from the terms of the Green–Kubo formula that join two different branches at one wave vector, each weighted by a Lorentzian of their difference in frequency with the sum of their widths. It is negligible in simple crystals, but its share grows with temperature, and it can dominate in large or soft cells. Both need the modes' widths, and so the cubic part of the energy.

### Polymorph S3

The structure (52 atoms in the primitive cell) is at rest in the potential, and its harmonic constants come from a supercell of 1560 atoms.

#### How anharmonic it is

Six supercells were drawn at each temperature from the harmonic phonons' own distribution of displacements, with zero-point motion and without modes under 0.3 THz. The measure is the rms of the force that the harmonic constants miss, over the rms of the whole force. The test's supercell is smaller than the phonons', and has harmonic constants of its own. Perturbation theory is taken here to be rough where that passes 0.4.

| T (K) | All atoms | Cl | Cr | Sn |
| --- | --- | --- | --- | --- |
| 100 | 0.268 | 0.311 | 0.147 | 0.269 |
| 300 | 0.494 | 0.563 | 0.227 | 0.477 |
| 600 | 0.646 | 0.710 | 0.275 | 0.652 |

#### Third-order force constants

Each atom of the primitive cell was moved by ±0.03 Å along each axis, together with each atom within 6.28 Å of it, in a supercell of 156 atoms. That took 75,168 supercells. From the force F on a third atom, Φ = −[F(+,+) − F(+,−) − F(−,+) + F(−,−)]/(4h²), where h is the step. The constants were kept for the 42,772 ordered sets of three atoms, the first in the primitive cell, that all lie within that range of one another. They should not depend on the order of the three, and averaging over the orders changed them by 0.37%. They should also sum to zero over any one atom, since moving the whole crystal costs nothing. The cut-off breaks that rule slightly, and restoring it changed them by 0.39%.

#### Widths

A mode decays into two others, or merges with one, at a rate given by the golden rule, and its width is that rate over 2π. The sum runs over a mesh of 80 wave vectors, of which 30 are distinct, with tetrahedra for the conservation of energy. Natural isotopes add a width that doesn't depend on temperature. Widths here are full widths in THz, and a lifetime is τ = 1/(2π × width). These are the optical modes at Γ. The rule fails for a mode that is wider than its frequency, and overstates the isotopes' width in a flat branch. No separate long-range electric term is added to the phonons, so the splitting of longitudinal from transverse optical modes is missing at Γ and rough near it.

| Mode | THz | Width at 100 K | 300 K | 600 K | From isotopes | Lifetime at 300 K (ps) |
| --- | --- | --- | --- | --- | --- | --- |
| 4 | 0.44 | 0.1024 | 0.3111 | overdamped | 0.0001 | 0.511 |
| 5 | 0.50 | 0.0841 | 0.2560 | overdamped | 0.0000 | 0.622 |
| 6 | 0.62 | 0.0459 | 0.1399 | 0.2802 | 0.0001 | 1.14 |
| 7 | 0.62 | 0.0278 | 0.0851 | 0.1704 | 0.0001 | 1.87 |
| 8 | 0.66 | 0.0285 | 0.0870 | 0.1743 | 0.0002 | 1.83 |
| 9 | 0.67 | 0.0400 | 0.1220 | 0.2444 | 0.0002 | 1.30 |
| 10 | 0.70 | 0.0675 | 0.2060 | 0.4128 | 0.0003 | 0.771 |
| 11 | 0.88 | 0.0586 | 0.1777 | 0.3558 | 0.0002 | 0.895 |
| 12 | 0.88 | 0.0653 | 0.1971 | 0.3945 | 0.0003 | 0.806 |
| 13 | 0.97 | 0.0875 | 0.2643 | 0.5291 | 0.0005 | 0.601 |
| 14 | 1.08 | 0.0325 | 0.0983 | 0.1968 | 0.0009 | 1.60 |
| 15 | 1.11 | 0.0679 | 0.2037 | 0.4074 | 0.0006 | 0.779 |
| 16 | 1.15 | 0.0231 | 0.0703 | 0.1407 | 0.0004 | 2.25 |
| 17 | 1.17 | 0.0524 | 0.1578 | 0.3159 | 0.0005 | 1.01 |
| 18 | 1.19 | 0.0314 | 0.0944 | 0.1889 | 0.0004 | 1.68 |
| 19 | 1.25 | 0.0628 | 0.1881 | 0.3763 | 0.0007 | 0.843 |
| 20 | 1.26 | 0.0761 | 0.2285 | 0.4572 | 0.0010 | 0.694 |
| 21 | 1.27 | 0.1328 | 0.3970 | 0.7939 | 0.0010 | 0.400 |
| 22 | 1.30 | 0.0724 | 0.2169 | 0.4338 | 0.0021 | 0.727 |
| 23 | 1.37 | 0.0826 | 0.2469 | 0.4937 | 0.0010 | 0.642 |
| 24 | 1.43 | 0.0547 | 0.1651 | 0.3306 | 0.0019 | 0.953 |
| 25 | 1.44 | 0.0750 | 0.2260 | 0.4523 | 0.0011 | 0.701 |
| 26 | 1.52 | 0.0951 | 0.2875 | 0.5756 | 0.0008 | 0.552 |
| 27 | 1.61 | 0.1013 | 0.3057 | 0.6118 | 0.0004 | 0.520 |
| 28 | 1.63 | 0.0218 | 0.0687 | 0.1385 | 0.0001 | 2.31 |
| 29 | 1.64 | 0.0452 | 0.1378 | 0.2761 | 0.0000 | 1.15 |
| 30 | 1.95 | 0.0691 | 0.2110 | 0.4230 | 0.0001 | 0.754 |
| 31 | 2.28 | 0.0258 | 0.0806 | 0.1623 | 0.0001 | 1.97 |
| 32 | 2.31 | 0.0243 | 0.0788 | 0.1593 | 0.0006 | 2.00 |
| 33 | 2.32 | 0.0187 | 0.0611 | 0.1238 | 0.0005 | 2.58 |
| 34 | 2.40 | 0.0204 | 0.0664 | 0.1343 | 0.0001 | 2.40 |
| 35 | 2.88 | 0.0135 | 0.0423 | 0.0851 | 0.0005 | 3.72 |
| 36 | 2.89 | 0.0101 | 0.0333 | 0.0677 | 0.0004 | 4.72 |
| 37 | 2.94 | 0.0762 | 0.2256 | 0.4508 | 0.0167 | 0.657 |
| 38 | 2.97 | 0.0211 | 0.0640 | 0.1282 | 0.0000 | 2.49 |
| 39 | 2.97 | 0.0252 | 0.0792 | 0.1596 | 0.0000 | 2.01 |
| 40 | 2.98 | 0.0117 | 0.0378 | 0.0766 | 0.0016 | 4.03 |
| 41 | 3.02 | 0.0194 | 0.0605 | 0.1217 | 0.0021 | 2.54 |
| 42 | 3.07 | 0.0291 | 0.0867 | 0.1733 | 0.0045 | 1.75 |
| 43 | 3.10 | 0.0372 | 0.1136 | 0.2276 | 0.0127 | 1.26 |
| 44 | 3.10 | 0.0278 | 0.0855 | 0.1716 | 0.0137 | 1.60 |
| 45 | 3.15 | 0.0189 | 0.0574 | 0.1150 | 0.0241 | 1.95 |
| 46 | 3.15 | 0.0271 | 0.0819 | 0.1639 | 0.0136 | 1.67 |
| 47 | 3.39 | 0.0136 | 0.0488 | 0.1001 | 0.0038 | 3.02 |
| 48 | 3.39 | 0.0128 | 0.0455 | 0.0932 | 0.0031 | 3.27 |
| 49 | 3.40 | 0.0125 | 0.0473 | 0.0976 | 0.0045 | 3.08 |
| 50 | 3.46 | 0.0180 | 0.0565 | 0.1140 | 0.0053 | 2.57 |
| 51 | 3.51 | 0.0213 | 0.0626 | 0.1250 | 0.0075 | 2.27 |
| 52 | 3.52 | 0.0228 | 0.0779 | 0.1589 | 0.0051 | 1.92 |
| 53 | 3.54 | 0.0089 | 0.0339 | 0.0701 | 0.0076 | 3.84 |
| 54 | 3.56 | 0.0289 | 0.0849 | 0.1694 | 0.0061 | 1.75 |
| 55 | 3.58 | 0.0205 | 0.0604 | 0.1207 | 0.0027 | 2.52 |
| 56 | 3.70 | 0.0131 | 0.0389 | 0.0777 | 0.0189 | 2.76 |
| 57 | 3.70 | 0.0124 | 0.0369 | 0.0737 | 0.0153 | 3.05 |
| 58 | 3.71 | 0.0194 | 0.0575 | 0.1150 | 0.0145 | 2.21 |
| 59 | 3.75 | 0.0076 | 0.0235 | 0.0472 | 0.0092 | 4.87 |
| 60 | 3.78 | 0.0108 | 0.0385 | 0.0788 | 0.0069 | 3.50 |
| 61 | 3.89 | 0.0212 | 0.0615 | 0.1227 | 0.0175 | 2.01 |
| 62 | 3.92 | 0.0136 | 0.0394 | 0.0785 | 0.0101 | 3.22 |
| 63 | 3.95 | 0.0226 | 0.0657 | 0.1311 | 0.0098 | 2.11 |
| 64 | 3.95 | 0.0145 | 0.0427 | 0.0853 | 0.0103 | 3.00 |
| 65 | 4.08 | 0.0132 | 0.0425 | 0.0859 | 0.0023 | 3.55 |
| 66 | 4.13 | 0.0116 | 0.0406 | 0.0827 | 0.0153 | 2.85 |
| 67 | 4.18 | 0.0129 | 0.0435 | 0.0883 | 0.0080 | 3.09 |
| 68 | 4.19 | 0.0104 | 0.0364 | 0.0742 | 0.0054 | 3.81 |
| 69 | 4.24 | 0.0131 | 0.0440 | 0.0892 | 0.0096 | 2.97 |
| 70 | 4.27 | 0.0084 | 0.0295 | 0.0602 | 0.0079 | 4.26 |
| 71 | 4.31 | 0.0111 | 0.0392 | 0.0800 | 0.0088 | 3.32 |
| 72 | 4.32 | 0.0115 | 0.0400 | 0.0816 | 0.0129 | 3.01 |
| 73 | 4.33 | 0.0074 | 0.0258 | 0.0526 | 0.0021 | 5.71 |
| 74 | 4.38 | 0.0109 | 0.0358 | 0.0725 | 0.0040 | 4.00 |
| 75 | 4.45 | 0.0126 | 0.0466 | 0.0956 | 0.0042 | 3.14 |
| 76 | 4.46 | 0.0160 | 0.0535 | 0.1085 | 0.0076 | 2.60 |
| 77 | 4.61 | 0.0126 | 0.0432 | 0.0879 | 0.0027 | 3.47 |
| 78 | 4.90 | 0.0234 | 0.0730 | 0.1470 | 0.0005 | 2.16 |
| 79 | 4.95 | 0.0084 | 0.0310 | 0.0639 | 0.0013 | 4.92 |
| 80 | 4.95 | 0.0067 | 0.0214 | 0.0432 | 0.0005 | 7.27 |
| 81 | 5.15 | 0.0145 | 0.0489 | 0.0995 | 0.0015 | 3.16 |
| 82 | 5.17 | 0.0160 | 0.0513 | 0.1038 | 0.0018 | 3.00 |
| 83 | 5.45 | 0.0155 | 0.0493 | 0.0995 | 0.0072 | 2.82 |
| 84 | 5.46 | 0.0169 | 0.0531 | 0.1072 | 0.0136 | 2.39 |
| 85 | 5.57 | 0.0195 | 0.0642 | 0.1303 | 0.0142 | 2.03 |
| 86 | 5.83 | 0.0120 | 0.0389 | 0.0789 | 0.0011 | 3.98 |
| 87 | 5.87 | 0.0134 | 0.0434 | 0.0879 | 0.0012 | 3.57 |
| 88 | 5.90 | 0.0144 | 0.0443 | 0.0893 | 0.0030 | 3.37 |
| 89 | 5.91 | 0.0172 | 0.0558 | 0.1134 | 0.0015 | 2.78 |
| 90 | 6.18 | 0.0136 | 0.0398 | 0.0797 | 0.0051 | 3.54 |
| 91 | 6.19 | 0.0138 | 0.0406 | 0.0814 | 0.0038 | 3.58 |
| 92 | 6.29 | 0.0173 | 0.0495 | 0.0989 | 0.0002 | 3.20 |
| 93 | 7.43 | 0.0241 | 0.0742 | 0.1496 | 0.0681 | 1.12 |
| 94 | 7.46 | 0.0319 | 0.0936 | 0.1876 | 0.0258 | 1.33 |
| 95 | 7.48 | 0.0188 | 0.0573 | 0.1153 | 0.1107 | 0.948 |
| 96 | 7.50 | 0.0230 | 0.0679 | 0.1362 | 0.2168 | 0.559 |
| 97 | 7.53 | 0.0310 | 0.0925 | 0.1857 | 0.0792 | 0.927 |
| 98 | 7.69 | 0.0322 | 0.0944 | 0.1891 | 0.0510 | 1.09 |
| 99 | 7.78 | 0.0520 | 0.1395 | 0.2763 | 0.0126 | 1.05 |
| 100 | 7.81 | 0.0414 | 0.1176 | 0.2349 | 0.0220 | 1.14 |
| 101 | 7.87 | 0.0342 | 0.0945 | 0.1881 | 0.0721 | 0.955 |
| 102 | 7.89 | 0.0176 | 0.0531 | 0.1067 | 0.0339 | 1.83 |
| 103 | 7.90 | 0.0270 | 0.0778 | 0.1556 | 0.0939 | 0.927 |
| 104 | 7.91 | 0.0257 | 0.0748 | 0.1498 | 0.0445 | 1.33 |
| 105 | 8.01 | 0.0435 | 0.1188 | 0.2360 | 0.0243 | 1.11 |
| 106 | 8.04 | 0.0190 | 0.0529 | 0.1052 | 0.0634 | 1.37 |
| 107 | 8.19 | 0.0311 | 0.0818 | 0.1616 | 0.0146 | 1.65 |
| 108 | 8.20 | 0.0234 | 0.0636 | 0.1260 | 0.0254 | 1.79 |
| 109 | 8.93 | 0.0154 | 0.0411 | 0.0813 | 0.4375 | 0.333 |
| 110 | 8.94 | 0.0174 | 0.0467 | 0.0924 | 0.0031 | 3.20 |
| 111 | 8.96 | 0.0272 | 0.0709 | 0.1397 | 0.0851 | 1.02 |
| 112 | 9.01 | 0.0183 | 0.0497 | 0.0984 | 0.0630 | 1.41 |
| 113 | 9.07 | 0.0214 | 0.0562 | 0.1109 | 0.0302 | 1.84 |
| 114 | 9.12 | 0.0257 | 0.0672 | 0.1325 | 0.0858 | 1.04 |
| 115 | 9.14 | 0.0222 | 0.0606 | 0.1200 | 0.0090 | 2.29 |
| 116 | 9.17 | 0.0198 | 0.0613 | 0.1235 | 0.0148 | 2.09 |
| 117 | 9.23 | 0.0228 | 0.0653 | 0.1304 | 0.3553 | 0.378 |
| 118 | 9.24 | 0.0208 | 0.0603 | 0.1204 | 0.0030 | 2.52 |
| 119 | 9.24 | 0.0342 | 0.0848 | 0.1659 | 0.0259 | 1.44 |
| 120 | 9.28 | 0.0210 | 0.0605 | 0.1208 | 0.1568 | 0.732 |
| 121 | 9.78 | 0.0252 | 0.0691 | 0.1370 | 0.0741 | 1.11 |
| 122 | 9.78 | 0.0241 | 0.0635 | 0.1252 | 0.0400 | 1.54 |
| 123 | 9.83 | 0.0242 | 0.0628 | 0.1236 | 0.0150 | 2.05 |
| 124 | 9.88 | 0.0290 | 0.0791 | 0.1567 | 0.0128 | 1.73 |
| 125 | 9.91 | 0.0311 | 0.0849 | 0.1683 | 0.0361 | 1.31 |
| 126 | 10.28 | 0.0262 | 0.0689 | 0.1360 | 0.0043 | 2.17 |
| 127 | 10.29 | 0.0270 | 0.0704 | 0.1388 | 0.0058 | 2.09 |
| 128 | 10.45 | 0.0201 | 0.0543 | 0.1074 | 0.0298 | 1.89 |
| 129 | 10.59 | 0.0291 | 0.0743 | 0.1458 | 0.0001 | 2.14 |
| 130 | 10.61 | 0.0274 | 0.0698 | 0.1369 | 0.0003 | 2.27 |
| 131 | 10.98 | 0.0255 | 0.0642 | 0.1256 | 0.0216 | 1.86 |
| 132 | 11.09 | 0.0335 | 0.0800 | 0.1556 | 0.0071 | 1.83 |
| 133 | 11.13 | 0.0102 | 0.0344 | 0.0700 | the rule fails | none |
| 134 | 11.13 | 0.0281 | 0.0672 | 0.1307 | the rule fails | none |
| 135 | 11.13 | 0.0132 | 0.0408 | 0.0822 | 0.2566 | 0.535 |
| 136 | 11.14 | 0.0080 | 0.0266 | 0.0541 | 0.3094 | 0.474 |
| 137 | 11.17 | 0.0104 | 0.0353 | 0.0718 | 0.1945 | 0.693 |
| 138 | 11.26 | 0.0339 | 0.0811 | 0.1578 | 0.0508 | 1.21 |
| 139 | 11.28 | 0.0324 | 0.0758 | 0.1469 | 0.0260 | 1.56 |
| 140 | 11.28 | 0.0361 | 0.0823 | 0.1589 | 0.0247 | 1.49 |
| 141 | 11.37 | 0.0379 | 0.0898 | 0.1744 | 0.0407 | 1.22 |
| 142 | 11.37 | 0.0488 | 0.1141 | 0.2211 | 0.0396 | 1.04 |
| 143 | 11.38 | 0.0293 | 0.0692 | 0.1343 | 0.0363 | 1.51 |
| 144 | 11.93 | 0.0202 | 0.0520 | 0.1019 | 0.0029 | 2.90 |
| 145 | 11.95 | 0.0084 | 0.0240 | 0.0477 | 0.0215 | 3.50 |
| 146 | 11.99 | 0.0124 | 0.0346 | 0.0687 | 0.1481 | 0.871 |
| 147 | 12.08 | 0.0064 | 0.0166 | 0.0326 | 0.2831 | 0.531 |
| 148 | 12.10 | 0.0067 | 0.0179 | 0.0352 | 0.0802 | 1.62 |
| 149 | 12.12 | 0.0053 | 0.0146 | 0.0288 | 0.0284 | 3.70 |
| 150 | 12.17 | 0.0087 | 0.0222 | 0.0436 | 0.2612 | 0.562 |
| 151 | 12.21 | 0.0106 | 0.0278 | 0.0547 | 0.0197 | 3.35 |
| 152 | 12.34 | 0.0085 | 0.0218 | 0.0426 | 0.1413 | 0.976 |
| 153 | 12.37 | 0.0073 | 0.0189 | 0.0370 | 0.3005 | 0.498 |
| 154 | 12.39 | 0.0095 | 0.0235 | 0.0458 | 0.2640 | 0.554 |
| 155 | 12.50 | 0.0073 | 0.0194 | 0.0382 | 0.0768 | 1.65 |
| 156 | 12.59 | 0.0126 | 0.0315 | 0.0615 | 0.0444 | 2.10 |

Over the whole mesh at 300 K, with the branches numbered by frequency and the means weighted by heat capacity:

| Branch | Mean THz | Heat capacity (kJ/(m³ K)) | Mean speed (km/s) | Mean width (THz) | Particle conductivity (mW/(m K)) |
| --- | --- | --- | --- | --- | --- |
| 1 | 0.40 | 9.5 | 0.400 | 0.0978 | 6.8 |
| 2 | 0.44 | 9.5 | 0.364 | 0.1015 | 2.8 |
| 3 | 0.52 | 9.5 | 0.264 | 0.1618 | 0.5 |
| 4 | 0.55 | 9.7 | 0.190 | 0.1840 | 0.2 |
| 5 | 0.62 | 9.7 | 0.490 | 0.1293 | 2.9 |
| 6 | 0.66 | 9.7 | 0.325 | 0.1318 | 0.8 |
| 7 | 0.72 | 9.7 | 0.422 | 0.1247 | 1.4 |
| 8 | 0.78 | 9.7 | 0.410 | 0.1415 | 1.1 |
| 9 | 0.83 | 9.7 | 0.400 | 0.1502 | 1.1 |
| 10 | 0.88 | 9.7 | 0.321 | 0.1747 | 0.5 |
| 11 | 0.93 | 9.6 | 0.424 | 0.1938 | 1.6 |
| 12 | 0.97 | 9.6 | 0.472 | 0.1947 | 1.8 |
| 13 | 1.02 | 9.6 | 0.393 | 0.1811 | 2.4 |
| 14 | 1.06 | 9.6 | 0.424 | 0.1778 | 3.8 |
| 15 | 1.09 | 9.6 | 0.330 | 0.1847 | 0.5 |
| 16 | 1.12 | 9.6 | 0.484 | 0.1570 | 2.5 |
| 17 | 1.17 | 9.6 | 0.397 | 0.1594 | 0.9 |
| 18 | 1.22 | 9.6 | 0.360 | 0.1672 | 0.9 |
| 19 | 1.27 | 9.6 | 0.263 | 0.1514 | 0.5 |
| 20 | 1.30 | 9.6 | 0.211 | 0.1751 | 0.2 |
| 21 | 1.33 | 9.6 | 0.316 | 0.1838 | 1.4 |
| 22 | 1.36 | 9.6 | 0.376 | 0.2050 | 1.9 |
| 23 | 1.40 | 9.6 | 0.440 | 0.2170 | 1.2 |
| 24 | 1.43 | 9.6 | 0.352 | 0.2249 | 0.9 |
| 25 | 1.46 | 9.6 | 0.449 | 0.2539 | 2.7 |
| 26 | 1.49 | 9.6 | 0.400 | 0.2649 | 0.6 |
| 27 | 1.55 | 9.6 | 0.498 | 0.2201 | 3.1 |
| 28 | 1.59 | 9.6 | 0.403 | 0.1972 | 1.5 |
| 29 | 1.75 | 9.6 | 0.942 | 0.1311 | 10.2 |
| 30 | 1.82 | 9.6 | 1.467 | 0.1048 | 22.3 |
| 31 | 2.00 | 9.6 | 1.846 | 0.0919 | 55.4 |
| 32 | 2.14 | 9.6 | 1.741 | 0.0665 | 51.8 |
| 33 | 2.30 | 9.6 | 1.103 | 0.0742 | 26.4 |
| 34 | 2.54 | 9.5 | 1.711 | 0.0573 | 41.8 |
| 35 | 2.75 | 9.5 | 1.561 | 0.0507 | 42.0 |
| 36 | 2.87 | 9.5 | 1.662 | 0.0556 | 47.1 |
| 37 | 2.93 | 9.5 | 0.188 | 0.1223 | 0.7 |
| 38 | 2.94 | 9.5 | 0.091 | 0.1171 | 0.0 |
| 39 | 2.99 | 9.5 | 0.131 | 0.1334 | 0.1 |
| 40 | 3.03 | 9.5 | 0.101 | 0.1033 | 0.2 |
| 41 | 3.07 | 9.5 | 0.401 | 0.1000 | 2.8 |
| 42 | 3.09 | 9.5 | 0.344 | 0.0948 | 3.2 |
| 43 | 3.12 | 9.5 | 0.212 | 0.0964 | 1.1 |
| 44 | 3.14 | 9.5 | 0.272 | 0.0843 | 4.1 |
| 45 | 3.20 | 9.5 | 0.824 | 0.0621 | 12.6 |
| 46 | 3.27 | 9.4 | 1.241 | 0.0523 | 33.5 |
| 47 | 3.37 | 9.4 | 0.755 | 0.0473 | 10.1 |
| 48 | 3.41 | 9.4 | 0.347 | 0.0506 | 2.5 |
| 49 | 3.47 | 9.4 | 0.211 | 0.0625 | 0.6 |
| 50 | 3.49 | 9.4 | 0.226 | 0.0649 | 0.6 |
| 51 | 3.53 | 9.4 | 0.254 | 0.0704 | 1.3 |
| 52 | 3.54 | 9.4 | 0.367 | 0.0660 | 2.4 |
| 53 | 3.58 | 9.4 | 0.392 | 0.0691 | 3.8 |
| 54 | 3.60 | 9.4 | 0.649 | 0.0619 | 14.5 |
| 55 | 3.63 | 9.4 | 0.386 | 0.0668 | 2.9 |
| 56 | 3.66 | 9.4 | 0.265 | 0.0660 | 1.3 |
| 57 | 3.71 | 9.4 | 0.336 | 0.0552 | 2.9 |
| 58 | 3.73 | 9.4 | 0.181 | 0.0597 | 1.3 |
| 59 | 3.76 | 9.4 | 0.210 | 0.0542 | 0.5 |
| 60 | 3.78 | 9.4 | 0.219 | 0.0479 | 0.7 |
| 61 | 3.82 | 9.4 | 0.235 | 0.0474 | 1.0 |
| 62 | 3.86 | 9.4 | 0.818 | 0.0488 | 24.1 |
| 63 | 3.89 | 9.4 | 0.162 | 0.0695 | 0.4 |
| 64 | 3.91 | 9.4 | 0.209 | 0.0626 | 0.9 |
| 65 | 3.94 | 9.4 | 0.232 | 0.0657 | 2.0 |
| 66 | 3.97 | 9.3 | 0.576 | 0.0556 | 7.7 |
| 67 | 4.07 | 9.3 | 0.942 | 0.0429 | 15.3 |
| 68 | 4.13 | 9.3 | 0.478 | 0.0468 | 7.9 |
| 69 | 4.18 | 9.3 | 0.194 | 0.0538 | 0.4 |
| 70 | 4.21 | 9.3 | 0.202 | 0.0501 | 0.5 |
| 71 | 4.24 | 9.3 | 0.785 | 0.0465 | 9.5 |
| 72 | 4.28 | 9.3 | 0.554 | 0.0567 | 5.6 |
| 73 | 4.35 | 9.3 | 0.448 | 0.0582 | 2.9 |
| 74 | 4.38 | 9.3 | 0.454 | 0.0577 | 2.3 |
| 75 | 4.48 | 9.3 | 0.918 | 0.0561 | 12.1 |
| 76 | 4.54 | 9.3 | 1.494 | 0.0488 | 37.8 |
| 77 | 4.64 | 9.2 | 1.026 | 0.0526 | 21.8 |
| 78 | 4.78 | 9.2 | 1.268 | 0.0610 | 28.0 |
| 79 | 5.08 | 9.2 | 1.909 | 0.0392 | 62.3 |
| 80 | 5.20 | 9.1 | 1.079 | 0.0424 | 20.0 |
| 81 | 5.31 | 9.1 | 0.839 | 0.0507 | 10.2 |
| 82 | 5.37 | 9.1 | 0.443 | 0.0582 | 3.2 |
| 83 | 5.44 | 9.1 | 0.748 | 0.0582 | 7.6 |
| 84 | 5.48 | 9.1 | 0.480 | 0.0541 | 3.7 |
| 85 | 5.62 | 9.0 | 0.539 | 0.0598 | 5.6 |
| 86 | 5.67 | 9.0 | 0.553 | 0.0575 | 4.7 |
| 87 | 5.75 | 9.0 | 0.916 | 0.0539 | 10.9 |
| 88 | 5.92 | 9.0 | 0.799 | 0.0441 | 10.6 |
| 89 | 6.03 | 9.0 | 0.815 | 0.0428 | 10.2 |
| 90 | 6.09 | 8.9 | 0.665 | 0.0439 | 6.9 |
| 91 | 6.17 | 8.9 | 0.518 | 0.0483 | 3.7 |
| 92 | 6.21 | 8.9 | 0.472 | 0.0515 | 2.7 |
| 93 | 7.45 | 8.6 | 0.137 | 0.1518 | 0.1 |
| 94 | 7.48 | 8.6 | 0.138 | 0.1646 | 0.1 |
| 95 | 7.50 | 8.6 | 0.084 | 0.2259 | 0.0 |
| 96 | 7.51 | 8.6 | 0.068 | 0.2404 | 0.0 |
| 97 | 7.57 | 8.6 | 0.288 | 0.1068 | 0.5 |
| 98 | 7.66 | 8.5 | 0.237 | 0.1218 | 0.3 |
| 99 | 7.74 | 8.5 | 0.345 | 0.1360 | 0.4 |
| 100 | 7.78 | 8.5 | 0.310 | 0.1270 | 0.4 |
| 101 | 7.86 | 8.5 | 0.121 | 0.1240 | 0.1 |
| 102 | 7.88 | 8.5 | 0.162 | 0.1168 | 0.1 |
| 103 | 7.92 | 8.5 | 0.194 | 0.1344 | 0.2 |
| 104 | 7.93 | 8.5 | 0.199 | 0.1289 | 0.2 |
| 105 | 8.01 | 8.4 | 0.221 | 0.1023 | 0.3 |
| 106 | 8.05 | 8.4 | 0.186 | 0.1095 | 0.3 |
| 107 | 8.13 | 8.4 | 0.397 | 0.1032 | 0.8 |
| 108 | 8.17 | 8.4 | 0.360 | 0.1032 | 0.6 |
| 109 | 8.92 | 8.2 | 0.050 | 0.2829 | 0.0 |
| 110 | 8.93 | 8.2 | 0.032 | 0.4547 | 0.0 |
| 111 | 8.96 | 8.2 | 0.060 | 0.1912 | 0.0 |
| 112 | 8.99 | 8.2 | 0.075 | 0.3711 | 0.0 |
| 113 | 9.09 | 8.1 | 0.170 | 0.1394 | 0.2 |
| 114 | 9.12 | 8.1 | 0.144 | 0.1099 | 0.1 |
| 115 | 9.18 | 8.1 | 0.108 | 0.2802 | 0.1 |
| 116 | 9.20 | 8.1 | 0.111 | 0.1350 | 0.0 |
| 117 | 9.23 | 8.1 | 0.044 | 0.3529 | 0.0 |
| 118 | 9.23 | 8.1 | 0.035 | 0.3065 | 0.0 |
| 119 | 9.26 | 8.1 | 0.066 | 0.1353 | 0.0 |
| 120 | 9.28 | 8.1 | 0.055 | 0.1839 | 0.0 |
| 121 | 9.78 | 7.9 | 0.065 | 0.1190 | 0.0 |
| 122 | 9.81 | 7.9 | 0.146 | 0.0980 | 0.1 |
| 123 | 9.87 | 7.9 | 0.176 | 0.1187 | 0.2 |
| 124 | 9.91 | 7.9 | 0.214 | 0.1042 | 0.4 |
| 125 | 10.24 | 7.8 | 0.912 | 0.0796 | 7.6 |
| 126 | 10.32 | 7.7 | 0.822 | 0.0712 | 7.5 |
| 127 | 10.40 | 7.7 | 0.422 | 0.0896 | 1.2 |
| 128 | 10.45 | 7.7 | 0.193 | 0.0821 | 0.3 |
| 129 | 10.74 | 7.6 | 0.581 | 0.0752 | 2.0 |
| 130 | 10.81 | 7.6 | 0.863 | 0.0792 | 5.0 |
| 131 | 10.98 | 7.5 | 0.646 | 0.0935 | 2.8 |
| 132 | 11.04 | 7.5 | 0.657 | 0.0906 | 2.5 |
| 133 | 11.10 | 7.5 | 0.190 | the rule fails | 0.4 |
| 134 | 11.13 | 7.5 | 0.032 | the rule fails | 0.0 |
| 135 | 11.14 | 7.5 | 0.094 | 0.3959 | 0.1 |
| 136 | 11.16 | 7.5 | 0.088 | 0.3734 | 0.0 |
| 137 | 11.17 | 7.5 | 0.196 | 0.2618 | 0.3 |
| 138 | 11.22 | 7.4 | 0.361 | 0.1115 | 0.9 |
| 139 | 11.26 | 7.4 | 0.287 | 0.1036 | 0.5 |
| 140 | 11.29 | 7.4 | 0.310 | 0.1020 | 0.6 |
| 141 | 11.36 | 7.4 | 0.320 | 0.1021 | 0.6 |
| 142 | 11.39 | 7.4 | 0.206 | 0.1127 | 0.3 |
| 143 | 11.48 | 7.4 | 0.954 | 0.0790 | 6.0 |
| 144 | 11.78 | 7.3 | 0.970 | 0.0618 | 6.7 |
| 145 | 12.00 | 7.2 | 0.163 | 0.2150 | 0.1 |
| 146 | 12.02 | 7.2 | 0.137 | 0.2516 | 0.1 |
| 147 | 12.07 | 7.2 | 0.121 | 0.2798 | 0.0 |
| 148 | 12.08 | 7.1 | 0.118 | 0.2538 | 0.0 |
| 149 | 12.16 | 7.1 | 0.152 | 0.1842 | 0.3 |
| 150 | 12.18 | 7.1 | 0.097 | 0.2477 | 0.0 |
| 151 | 12.31 | 7.1 | 0.304 | 0.1129 | 1.2 |
| 152 | 12.37 | 7.0 | 0.181 | 0.2651 | 0.1 |
| 153 | 12.40 | 7.0 | 0.138 | 0.2885 | 0.0 |
| 154 | 12.42 | 7.0 | 0.194 | 0.2180 | 0.1 |
| 155 | 12.47 | 7.0 | 0.193 | 0.1644 | 0.1 |
| 156 | 12.54 | 7.0 | 0.346 | 0.1176 | 0.5 |

The heat capacity comes to 1.37 MJ/(m³ K), and the last column to 0.843 W/(m K). The mean mode moves at 0.46 km/s and has a width of 0.13 THz, against a mean spacing between branches of 12.67/156 = 0.081 THz. Weighted by the particle conductivity, the median speed is 2.18 km/s, the median lifetime 3.9 ps and the median mean free path 8.0 nm.

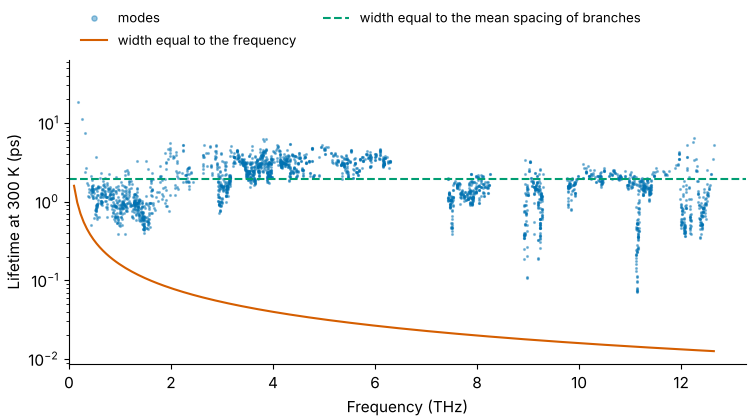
The lifetimes at 300 K of 2,500 modes of S3, picked at random from the mesh's distinct wave vectors. Modes below the dashed line overlap their neighbours, as do some above it where branches crowd. Below the solid line a mode would hardly oscillate, and none of those drawn lies there. The short lifetimes in flat branches from 11.1 THz up are probably artefacts of the rule for isotopes, which fails there.

#### The conductivity

Conductivities are in W/(m K). x, y and z are the Cartesian axes in which the conventional cell's unit vectors are a = (0.000, −0.250, 0.968), b = (1.000, 0.000, 0.000), c = (0.000, 1.000, 0.000).

| T (K) | xx | yy | zz | yz | xz | xy | Mean as particles | Mean between branches | Mean in total | Width ÷ frequency, capped at 100%, mean by heat capacity |
| --- | --- | --- | --- | --- | --- | --- | --- | --- | --- | --- |
| 50 | 3.967 | 3.619 | 0.214 | 0.039 | −0.001 | 0.000 | 2.309 | 0.290 | 2.600 | 1.7% |
| 100 | 3.505 | 3.300 | 0.141 | 0.021 | −0.001 | 0.000 | 1.965 | 0.351 | 2.315 | 2.2% |
| 150 | 2.776 | 2.662 | 0.121 | 0.015 | −0.001 | 0.000 | 1.502 | 0.351 | 1.853 | 2.7% |
| 200 | 2.289 | 2.218 | 0.113 | 0.012 | −0.001 | 0.000 | 1.197 | 0.343 | 1.540 | 3.3% |
| 300 | 1.721 | 1.684 | 0.106 | 0.009 | 0.000 | 0.000 | 0.843 | 0.327 | 1.170 | 4.6% |
| 400 | 1.407 | 1.382 | 0.105 | 0.007 | 0.000 | 0.000 | 0.648 | 0.316 | 0.965 | 5.9% |
| 500 | 1.210 | 1.189 | 0.105 | 0.007 | 0.000 | 0.000 | 0.526 | 0.309 | 0.835 | 7.2% |
| 600 | 1.075 | 1.057 | 0.108 | 0.006 | 0.000 | 0.000 | 0.442 | 0.304 | 0.747 | 8.6% |
| 750 | 0.939 | 0.922 | 0.112 | 0.005 | 0.000 | 0.000 | 0.357 | 0.301 | 0.658 | 10.6% |
| 900 | 0.848 | 0.831 | 0.118 | 0.004 | 0.000 | 0.000 | 0.299 | 0.300 | 0.599 | 12.6% |

At 300 K the principal values are 0.106, 1.68 and 1.72, and the terms between branches give 28% of the mean. From 300 to 600 K the mean goes as T to the power −0.65, where particles with a classical heat capacity would give −1. The value at 50 K hangs on few modes, and is the least sure.

With the heat capacity C, the mean conductivity gives the diffusivity κ/C, which sets how fast a change of temperature spreads, and the effusivity √(κC), which sets how much heat a surface takes up.

| T (K) | κ (W/(m K)) | C (MJ/(m³ K)) | Diffusivity (mm²/s) | Effusivity (W √s/(m² K)) |
| --- | --- | --- | --- | --- |
| 100 | 2.32 | 0.852 | 2.72 | 1400 |
| 300 | 1.17 | 1.37 | 0.856 | 1260 |
| 600 | 0.747 | 1.47 | 0.508 | 1050 |

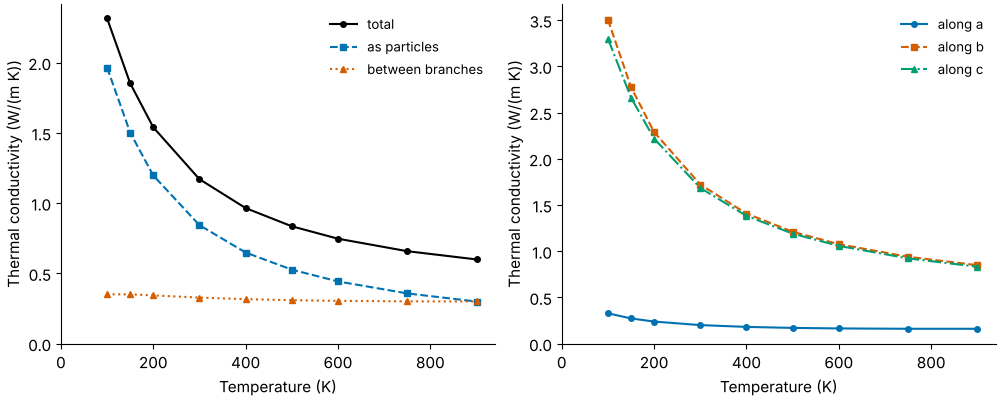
The lattice's thermal conductivity of S3, from the first run (on a mesh, with Lorentzian lines), as the mean over directions with its two parts (left), and in total along the conventional cell's axes (right).

#### Which phonons carry it

| Frequency (THz) | Particle conductivity at 300 K (mW/(m K)) |
| --- | --- |
| 0.00 to 0.63 | 12.8 |
| 0.63 to 1.27 | 19.8 |
| 1.27 to 1.90 | 37.6 |
| 1.90 to 2.54 | 133.6 |
| 2.54 to 3.17 | 152.3 |
| 3.17 to 3.81 | 91.4 |
| 3.81 to 4.44 | 80.8 |
| 4.44 to 5.07 | 149.2 |
| 5.07 to 5.71 | 61.8 |
| 5.71 to 6.34 | 50.6 |
| 6.34 to 6.98 | 0.0 |
| 6.98 to 7.61 | 0.7 |
| 7.61 to 8.25 | 3.7 |
| 8.25 to 8.88 | 0.0 |
| 8.88 to 9.51 | 0.5 |
| 9.51 to 10.15 | 5.6 |
| 10.15 to 10.78 | 15.3 |
| 10.78 to 11.42 | 12.7 |
| 11.42 to 12.05 | 12.4 |
| 12.05 to 12.69 | 2.5 |

| Mean free path up to (nm) | Share of the particle conductivity |
| --- | --- |
| 0.24 | 0.3% |
| 0.48 | 1.1% |
| 0.96 | 3.0% |
| 1.9 | 8.4% |
| 3.9 | 20.1% |
| 7.7 | 48.6% |
| 15 | 89.7% |

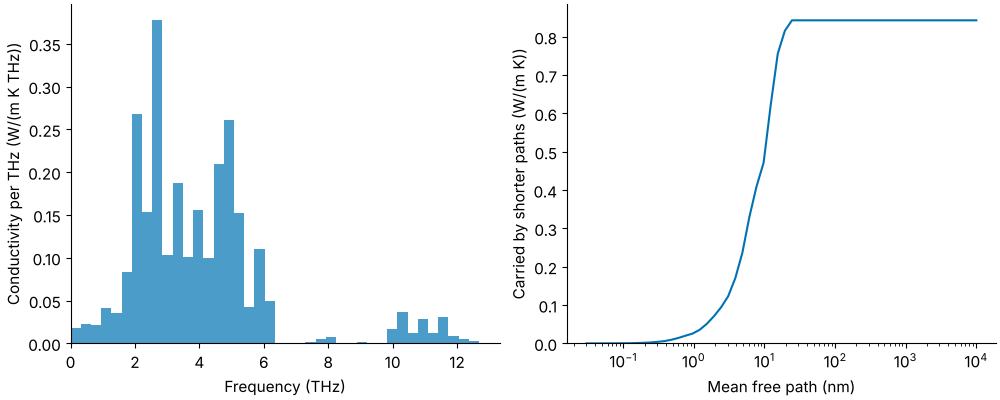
Which phonons of S3 carry the particle part of the conductivity at 300 K, by frequency (left) and accumulated over mean free path (right). Half of it comes from under 3.6 THz, and half from paths shorter than 8.0 nm.

Walls a distance L apart add a rate of about v/L to each mode. This is the mean conductivity with them, taking the terms between branches as unchanged, beside that of an isotopically pure crystal.

| T (K) | Large crystal | L = 10 nm | L = 30 nm | L = 100 nm | L = 1,000 nm | No isotopes |
| --- | --- | --- | --- | --- | --- | --- |
| 100 | 2.32 | 0.975 | 1.43 | 1.89 | 2.26 | 2.59 |
| 300 | 1.17 | 0.815 | 0.992 | 1.10 | 1.16 | 1.22 |
| 600 | 0.747 | 0.624 | 0.693 | 0.729 | 0.745 | 0.764 |

#### Convergence

At 300 K, as means over directions in W/(m K):

| Run | Wave vectors | Range of the constants (Å) | As particles | Between branches | Total |
| --- | --- | --- | --- | --- | --- |
| Main | 80 | 6.28 | 0.843 | 0.327 | 1.170 |
| Coarser mesh | 36 | 6.28 | 0.644 | 0.377 | 1.021 |
| Coarser mesh and shorter range | 36 | 5.13 | 0.586 | 0.373 | 0.959 |

The runs' differences give an error bar on the mean at 300 K. Where the finer mesh gives more, what a mesh misses is taken to go as its spacing.

| Source | Arithmetic | Change (W/(m K)) |
| --- | --- | --- |
| Mesh, carried on to an endless one | (1.170 − 1.021)/(∛(80/36) − 1) | 0.489 |
| Range of the constants | 0.959 − 1.021 | −0.062 |

The root of the sum of their squares is 0.493 W/(m K).

A finite mesh misses the longest sound waves, and relaxation times treat collisions that keep the crystal momentum as if they resisted the flow. Both tend to make the value too low, and leaving out four-phonon scattering and defects makes it too high.

### The polymorph's values

At 300 K the mean is 1.2 ± 0.5 W/(m K). That bar is the mean's alone, and covers the mesh and the range of the third-order constants, but those constants weren't tested against DFT for S3. It doesn't cover the harmonic supercell's size, four-phonon scattering, the shift of frequencies with temperature or defects, which may matter more.

At 300 K S3 conducts 0.200, 1.72 and 1.68 W/(m K) along its conventional axes a, b and c. Half of its particle part comes from mean free paths under 8.0 nm, and grains of 30 nm would bring the mean down to 0.992 W/(m K).

The formula for the coherence counts beating within one layer, chain or molecular unit as flow, even where no force joins that unit to the next. So it can overstate the conductivity across weak bonds, and with it the mean, which the bar doesn't cover. In S3 a coarser mesh changes the value at 300 K by −13%, so it isn't converged to better than that. The potential has no spins, so magnetic order, its heat capacity and its coupling to the lattice are left out. In S3 49% of the rms force at 300 K isn't harmonic, so its values at that temperature and above are rough. No separate long-range electric term is added to the phonons, so the splitting of longitudinal from transverse optical modes is missing at Γ and rough near it. The values are for a perfect crystal, and assume that the phase survives at each temperature.

The terms between branches here have Lorentzian lines, which overstate the pairs of modes that lie far apart in frequency. A rough test took the modes as damped oscillators instead, with 16 wave vectors, a small supercell and the widths found before. At 300 K it lowers the mean conductivity of S3 by 3%, or 24% in the worst direction. So the values with Lorentzians are probably too high by about that much, which their bars don't cover.

Further known sources of error: the Lorentzian lines, which overstate the terms between branches.

## Inelastic neutron scattering of polymorph S3

The phonons here are calculated in the learned interatomic potential that was used for the structure search.

A neutron that creates a phonon loses that phonon's energy, so the scattering at each momentum transfer Q maps the spectrum. For one mode of angular frequency ω and eigenvector e, the strength is |Σ b·exp(−Q·U·Q/2)·(Q·e)/√m|²·(n + 1)·ħ/(2ω). Σ runs over the primitive cell's N atoms, b is the natural element's coherent scattering length in pymatgen's table, U the atom's mean square displacement, m its mass and n the mode's occupation. The dynamical matrix is taken at Q with the atoms' positions in its phases, so e already holds the phase factor through which the atoms interfere. S(Q, E) is the sum of the strengths in an energy bin, averaged over the directions of Q, and divided by N and by the bin's width. Modes under 0.1 THz are left out.

### Polymorph S3

The phonons are the learned potential's, from a supercell of 1560 atoms. In each of 40 shells of Q, 0.25 1/Å thick, 100 vectors were drawn at random. The table gives S(Q, E) in thousandths of fm² per meV and atom, averaged over ranges of Q in 1/Å. Empty rows are skipped. Below the optical modes the scattering comes from few of the vectors, and is the least sure. Warming fills the low modes, but its thermal factor also weakens every one-phonon line, so the warm spectrum can lie under the cold one at high energies.

| Energy (meV) | 20 K, Q 0 to 2 | 20 K, Q 2 to 4 | 20 K, Q 4 to 6 | 20 K, Q 6 to 8 | 20 K, Q 8 to 10 | 300 K, Q 2 to 10 |
| --- | --- | --- | --- | --- | --- | --- |
| 0.0 to 1.4 | 5.0 | 85.7 | 78.2 | 294.5 | 208.4 | 605.2 |
| 1.4 to 2.7 | 73.8 | 608.8 | 1270.0 | 1846.4 | 2460.1 | 1655.0 |
| 2.7 to 4.1 | 43.3 | 384.5 | 789.3 | 1164.7 | 1583.6 | 1000.6 |
| 4.1 to 5.4 | 42.7 | 349.5 | 747.8 | 1143.4 | 1530.6 | 782.1 |
| 5.4 to 6.8 | 32.7 | 245.4 | 595.4 | 930.5 | 1311.5 | 645.5 |
| 6.8 to 8.2 | 4.5 | 59.6 | 149.9 | 264.8 | 413.6 | 363.4 |
| 8.2 to 9.5 | 3.1 | 37.2 | 103.5 | 140.3 | 245.5 | 205.2 |
| 9.5 to 10.9 | 3.0 | 31.3 | 56.7 | 132.2 | 203.2 | 145.9 |
| 10.9 to 12.3 | 8.5 | 57.5 | 139.3 | 244.1 | 308.6 | 132.2 |
| 12.3 to 13.6 | 19.5 | 123.0 | 274.2 | 472.4 | 581.0 | 165.1 |
| 13.6 to 15.0 | 13.2 | 110.7 | 283.4 | 477.2 | 655.0 | 297.8 |
| 15.0 to 16.3 | 16.4 | 128.2 | 297.3 | 464.5 | 612.8 | 177.5 |
| 16.3 to 17.7 | 9.2 | 67.5 | 182.6 | 300.2 | 449.1 | 212.8 |
| 17.7 to 19.1 | 8.2 | 52.3 | 141.1 | 253.6 | 380.1 | 178.6 |
| 19.1 to 20.4 | 2.8 | 17.5 | 52.2 | 81.1 | 105.6 | 55.2 |
| 20.4 to 21.8 | 2.0 | 14.3 | 37.1 | 56.9 | 94.1 | 41.6 |
| 21.8 to 23.2 | 6.4 | 45.0 | 99.6 | 181.3 | 264.3 | 109.5 |
| 23.2 to 24.5 | 3.3 | 24.2 | 56.3 | 92.9 | 154.0 | 60.7 |
| 24.5 to 25.9 | 3.6 | 23.8 | 70.5 | 133.0 | 178.7 | 76.7 |
| 25.9 to 27.2 | 0.1 | 1.8 | 5.1 | 9.6 | 7.8 | 4.7 |
| 30.0 to 31.3 | 2.5 | 36.9 | 80.2 | 165.0 | 221.1 | 89.0 |
| 31.3 to 32.7 | 5.7 | 41.6 | 109.0 | 187.8 | 274.7 | 105.9 |
| 32.7 to 34.1 | 4.1 | 37.4 | 91.6 | 180.0 | 246.7 | 92.6 |
| 34.1 to 35.4 | 0.2 | 2.0 | 2.9 | 5.2 | 8.3 | 3.1 |
| 36.8 to 38.1 | 10.7 | 49.6 | 116.8 | 206.4 | 313.0 | 108.2 |
| 38.1 to 39.5 | 2.7 | 12.8 | 37.8 | 63.7 | 91.6 | 33.6 |
| 39.5 to 40.9 | 1.6 | 6.4 | 24.1 | 44.2 | 57.3 | 20.2 |
| 40.9 to 42.2 | 1.1 | 4.7 | 14.3 | 23.4 | 34.9 | 12.0 |
| 42.2 to 43.6 | 2.2 | 7.4 | 23.8 | 42.3 | 64.9 | 20.8 |
| 43.6 to 45.0 | 1.0 | 3.0 | 10.3 | 22.3 | 25.2 | 8.9 |
| 45.0 to 46.3 | 5.2 | 23.6 | 66.5 | 114.0 | 147.3 | 25.2 |
| 46.3 to 47.7 | 2.8 | 10.7 | 31.9 | 60.4 | 88.2 | 26.5 |
| 47.7 to 49.0 | 0.3 | 1.5 | 4.6 | 8.2 | 15.6 | 3.5 |
| 49.0 to 50.4 | 3.5 | 18.6 | 49.1 | 76.9 | 92.3 | 7.6 |
| 50.4 to 51.8 | 3.5 | 17.8 | 45.0 | 72.5 | 95.7 | 8.7 |
| 51.8 to 53.1 | 0.3 | 2.0 | 4.7 | 7.4 | 11.1 | 1.1 |

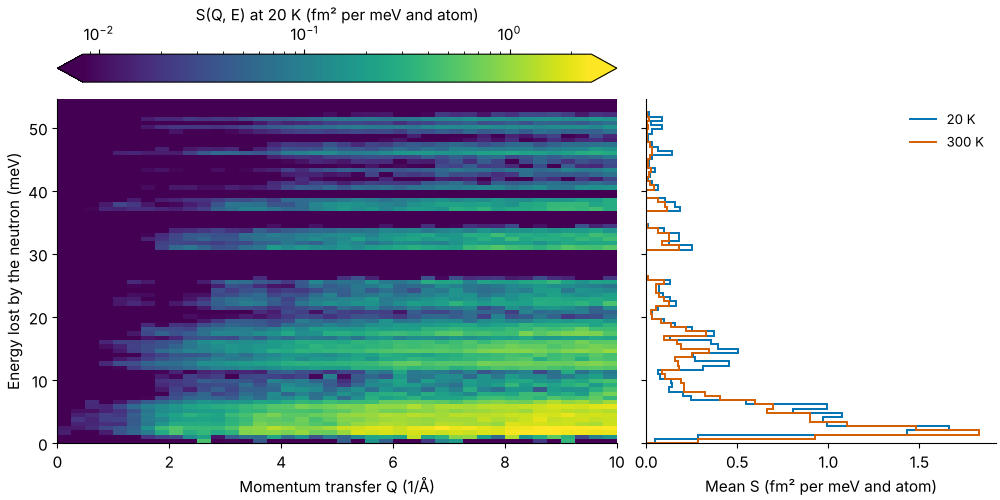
The coherent one-phonon scattering by a powder of S3 at 20 K (left, on a logarithmic scale), and its mean over Q from 2 to 10 1/Å at two temperatures (right). The speckle comes from sampling 100 vectors in each shell of Q.

These are the peaks of the mean spectrum at 20 K. A peak is a bin, 0.68 meV wide, that stands over three combined standard errors above the dip between it and any higher one. The search starts after the first bin that lies wholly above 0.1 THz, and at most the ten highest are listed.

| Energy (meV) | THz | S (fm² per meV and atom) | Standard error of S over ten batches of directions |
| --- | --- | --- | --- |
| 2.4 | 0.58 | 1.6612 | ±0.0534 |
| 4.4 | 1.07 | 1.0772 | ±0.0235 |
| 5.8 | 1.40 | 0.9916 | ±0.0252 |
| 12.6 | 3.05 | 0.4572 | ±0.0088 |
| 14.6 | 3.54 | 0.5044 | ±0.0084 |
| 17.4 | 4.20 | 0.3702 | ±0.0081 |
| 22.1 | 5.35 | 0.1648 | ±0.0057 |
| 31.0 | 7.49 | 0.2516 | ±0.0067 |
| 33.0 | 7.99 | 0.1824 | ±0.0057 |
| 37.1 | 8.98 | 0.1855 | ±0.0038 |

### Limits

As a test, six supercells were drawn from the harmonic phonons' own distribution of displacements, with zero-point motion. This is the rms force that the harmonic constants miss in them, as a share of the whole, at the first of 100, 300 and 600 K where it passes 40%. The test's supercell is smaller than the phonons', and has harmonic constants of its own. A large share need not shift an element's mean frequency much.

| T (K) | All atoms of S3 | Cl | Cr | Sn |
| --- | --- | --- | --- | --- |
| 300 | 49% | 56% | 23% | 48% |

The bars cover the sampling alone. Incoherent scattering, absorption, scattering by several phonons and the modes' widths are left out, as is which Q and E an instrument can reach. In S3 49% of the rms force at 300 K isn't harmonic, so its values at that temperature and above are rough. No separate long-range electric term is added to the phonons, so the splitting of longitudinal from transverse optical modes is missing at Γ and rough near it. The potential has no spins, and magnetic scattering is left out.

## Local structure and the atoms' vibrations of polymorph S3

The phonons here are calculated in the learned interatomic potential that was used for the structure search.

Total scattering and X-ray absorption fine structure see distances between atoms, blurred by vibration. Neighbours tend to move together, so the blur is less than their separate motions would give. For two atoms joined by the unit vector d, the mean square relative displacement is σ² = d·U₁·d + d·U₂·d − 2⟨(d·u₁)(d·u₂)⟩, where U is an atom's own mean square displacement and the last term is summed over all the phonons with their phases.

### Polymorph S3

The phonons are the learned potential's, from a supercell of 1560 atoms and a mesh of 8×6×6 wave vectors. Distances are those of its static structure, with no thermal expansion.

#### Near contacts

Each row is a set of contacts that symmetry makes equal, in the first shell of its two elements. Two elements are listed if their shortest distance is within 1.25 times the larger of their nearest-neighbour distances. A shell ends at the widest gap in their distances that begins within 1.35 times the shortest. σ² is in Å². The last column is the share of the two atoms' separate motion at 300 K that their moving together removes.

| Pair | Length (Å) | In the primitive cell | σ² at 20 K | σ² at 100 K | σ² at 200 K | σ² at 300 K | σ² at 450 K | σ² at 600 K | Correlation |
| --- | --- | --- | --- | --- | --- | --- | --- | --- | --- |
| Cr–Cl | 2.332 | 4 | 0.0025 | 0.0026 | 0.0032 | 0.0040 | 0.0055 | 0.0071 | 86% |
| Cr–Cl | 2.333 | 4 | 0.0025 | 0.0026 | 0.0032 | 0.0040 | 0.0056 | 0.0072 | 86% |
| Cr–Cl | 2.333 | 4 | 0.0025 | 0.0026 | 0.0032 | 0.0041 | 0.0056 | 0.0073 | 86% |
| Cr–Cl | 2.335 | 4 | 0.0025 | 0.0026 | 0.0032 | 0.0041 | 0.0056 | 0.0073 | 86% |
| Cr–Cl | 2.335 | 4 | 0.0025 | 0.0026 | 0.0032 | 0.0041 | 0.0057 | 0.0073 | 86% |
| Cr–Cl | 2.336 | 4 | 0.0025 | 0.0026 | 0.0032 | 0.0041 | 0.0056 | 0.0073 | 85% |
| Cr–Cl | 2.337 | 4 | 0.0025 | 0.0026 | 0.0032 | 0.0041 | 0.0057 | 0.0073 | 86% |
| Cr–Cl | 2.337 | 4 | 0.0025 | 0.0026 | 0.0032 | 0.0041 | 0.0057 | 0.0074 | 86% |
| Cr–Cl | 2.337 | 4 | 0.0025 | 0.0026 | 0.0032 | 0.0041 | 0.0057 | 0.0073 | 86% |
| Cr–Cl | 2.338 | 4 | 0.0025 | 0.0026 | 0.0032 | 0.0041 | 0.0057 | 0.0074 | 86% |
| Cr–Cl | 2.338 | 4 | 0.0025 | 0.0026 | 0.0032 | 0.0041 | 0.0057 | 0.0074 | 85% |
| Cr–Cl | 2.342 | 4 | 0.0026 | 0.0027 | 0.0033 | 0.0042 | 0.0058 | 0.0075 | 86% |
| Sn–Cl | 2.274 | 4 | 0.0015 | 0.0015 | 0.0017 | 0.0021 | 0.0027 | 0.0034 | 96% |
| Sn–Cl | 2.277 | 4 | 0.0015 | 0.0016 | 0.0017 | 0.0021 | 0.0027 | 0.0035 | 98% |
| Sn–Cl | 2.282 | 4 | 0.0016 | 0.0016 | 0.0018 | 0.0021 | 0.0028 | 0.0035 | 98% |
| Sn–Cl | 2.287 | 4 | 0.0016 | 0.0016 | 0.0018 | 0.0022 | 0.0029 | 0.0036 | 98% |

Where a shell is narrow, a measurement sees its thermal σ² and the static variance of its lengths added together. By kind, and split at any gap of over 0.2 Å, these are:

| Pair | Contacts in the primitive cell | Mean length (Å) | Static variance (Å²) | Thermal σ² at 20 K (Å²) | At 300 K | Range of lengths (Å) | Range of σ² at 300 K |
| --- | --- | --- | --- | --- | --- | --- | --- |
| Cr–Cl | 48 | 2.336 | 0.0000 | 0.0025 | 0.0041 | 2.332 to 2.342 | 0.0040 to 0.0042 |
| Sn–Cl | 16 | 2.280 | 0.0000 | 0.0015 | 0.0021 | 2.274 to 2.287 | 0.0021 to 0.0022 |

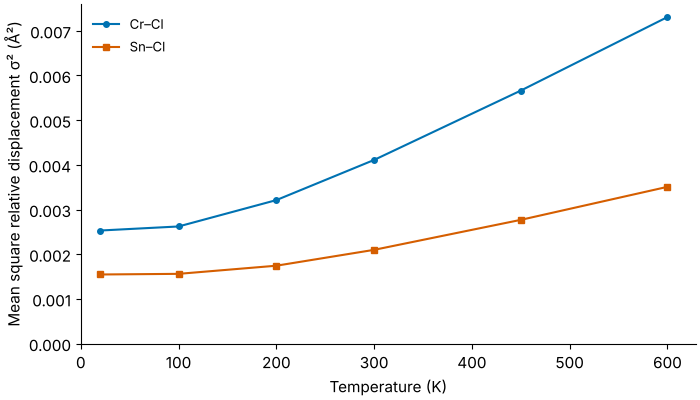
The mean σ² of each kind of near contact in S3. A stiff bond has a small value that rises slowly.

#### Pair distribution

Every pair within 13.5 Å adds a Gaussian of variance σ² at its distance. With ρᵢⱼ(r) the pairs of two elements per Å and per atom, each counted from both of its atoms, ρ the atoms per Å³ and w an element's weight, G(r) = Σ wᵢ·wⱼ·ρᵢⱼ(r)/(⟨w⟩²·r) − 4πr·ρ. Here ρ = 1/27.467. For X-rays w is taken as the atomic number, and for neutrons it is the natural element's scattering length in pymatgen's table. At 300 K, in 1/Å²:

| r (Å) | X-rays | neutrons |
| --- | --- | --- |
| 1.20 | −0.55 | −0.55 |
| 1.30 | −0.59 | −0.59 |
| 1.40 | −0.64 | −0.64 |
| 1.50 | −0.69 | −0.69 |
| 1.60 | −0.73 | −0.73 |
| 1.70 | −0.78 | −0.78 |
| 1.80 | −0.82 | −0.82 |
| 1.90 | −0.87 | −0.87 |
| 2.00 | −0.91 | −0.91 |
| 2.10 | −0.95 | −0.96 |
| 2.20 | 0.59 | −0.28 |
| 2.30 | 7.26 | 2.83 |
| 2.40 | 1.85 | 0.40 |
| 2.50 | −0.97 | −1.05 |
| 2.60 | −1.19 | −1.18 |
| 2.70 | −1.23 | −1.22 |
| 2.80 | −1.27 | −1.26 |
| 2.90 | −1.29 | −1.26 |
| 3.00 | −1.23 | −1.11 |
| 3.10 | −0.75 | −0.16 |
| 3.20 | 0.22 | 1.70 |
| 3.30 | 1.21 | 3.09 |
| 3.40 | 1.70 | 2.99 |
| 3.50 | 0.74 | 1.84 |
| 3.60 | 0.06 | 1.35 |
| 3.70 | −0.01 | 1.25 |
| 3.80 | −0.28 | 0.67 |
| 3.90 | −0.63 | −0.13 |
| 4.00 | −0.67 | −0.55 |
| 4.10 | −0.25 | −0.52 |
| 4.20 | 0.13 | −0.44 |
| 4.30 | −0.24 | −0.70 |
| 4.40 | −0.95 | −1.11 |
| 4.50 | −1.22 | −1.16 |
| 4.60 | −0.87 | −0.40 |
| 4.70 | −0.66 | −0.06 |
| 4.80 | −0.97 | −0.78 |
| 4.90 | −0.95 | −0.98 |
| 5.00 | −0.72 | −0.94 |
| 5.10 | −0.30 | −0.85 |
| 5.20 | 0.61 | −0.53 |
| 5.30 | 1.52 | −0.16 |
| 5.40 | 1.49 | −0.19 |
| 5.50 | 1.06 | −0.31 |
| 5.60 | 0.73 | −0.11 |
| 5.70 | 0.69 | 0.69 |
| 5.80 | 1.18 | 1.97 |
| 5.90 | 1.50 | 2.62 |
| 6.00 | 0.68 | 1.85 |
| 6.10 | −0.49 | 0.56 |
| 6.20 | −1.07 | −0.21 |
| 6.30 | −1.19 | −0.48 |
| 6.40 | −1.10 | −0.52 |
| 6.50 | −0.89 | −0.47 |
| 6.60 | −0.62 | −0.41 |
| 6.70 | −0.30 | −0.37 |
| 6.80 | 0.05 | −0.24 |
| 6.90 | 0.31 | −0.02 |
| 7.00 | 0.57 | 0.13 |
| 7.10 | 0.93 | 0.14 |
| 7.20 | 1.14 | 0.09 |
| 7.30 | 1.00 | 0.07 |
| 7.40 | 0.66 | 0.18 |
| 7.50 | 0.36 | 0.24 |
| 7.60 | 0.15 | 0.21 |
| 7.70 | 0.02 | 0.15 |
| 7.80 | 0.01 | 0.05 |
| 7.90 | 0.06 | −0.09 |
| 8.00 | −0.14 | −0.34 |

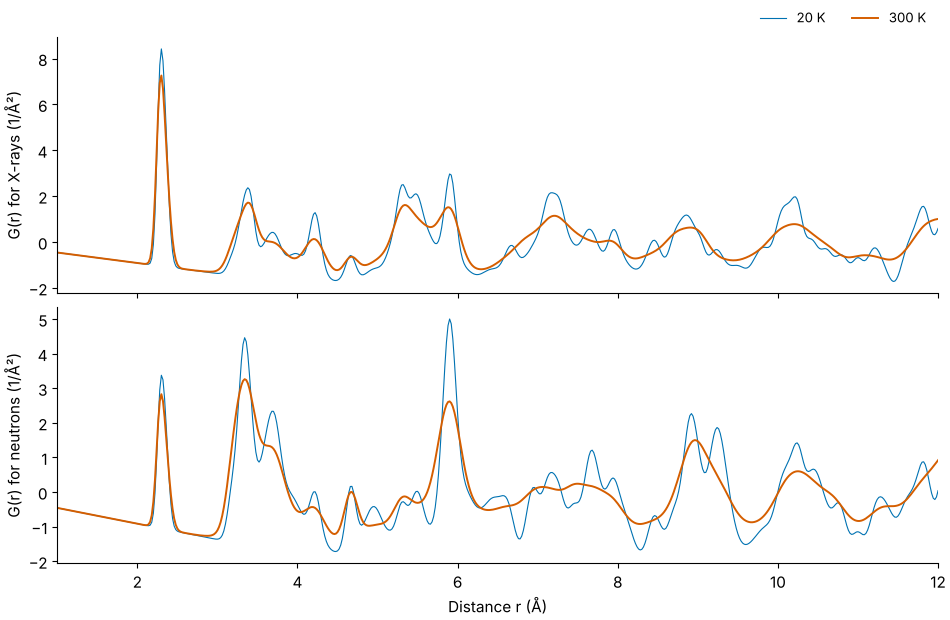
The reduced pair distribution function of S3 at 20 and 300 K, weighted for X-rays and for neutrons. The peaks' widths come from harmonic vibration alone, with no instrument's blur.

#### Kinetic energies and isotopes

An atom's kinetic energy K is half of its share of every mode's energy, and its mean force constant is its mass times its mean square angular frequency. K exceeds the classical 3kT/2 by an amount that, when hot, goes as the force constant over the mass, so among one element's sites the stiffest draws the heavy isotopes most. Modes too soft to count elsewhere are given their classical energy here. For a nominal isotope one unit heavier than the element's mean mass m, whether or not it has one, ln β = (K/kT − 3/2)/(m + 1), to first order in the mass. For the first site below at 300 K that is (42.220/25.852 − 1.5)/(35.45 + 1) = 3.65×10⁻³. Between two phases at equilibrium the difference of their 1000 ln β is the vibrational part of the fractionation, per thousand. In the heaviest elements the nucleus's size matters more.

| Element | Atoms | Nearest neighbour (Å) | K at 20 K (meV) | K at 300 K | K at 600 K | Force constant (N/m) | 1000 ln β at 300 K | At 600 K |
| --- | --- | --- | --- | --- | --- | --- | --- | --- |
| Cl | 4 | 2.274 | 15.311 | 42.220 | 79.346 | 102 | 3.65 | 0.95 |
| Cl | 4 | 2.277 | 15.017 | 42.109 | 79.287 | 99 | 3.54 | 0.92 |
| Cl | 4 | 2.282 | 14.990 | 42.068 | 79.264 | 97 | 3.49 | 0.91 |
| Cl | 4 | 2.287 | 14.927 | 42.002 | 79.228 | 95 | 3.42 | 0.89 |
| Cl | 4 | 2.333 | 19.828 | 42.664 | 79.544 | 113 | 4.12 | 1.06 |
| Cl | 4 | 2.336 | 19.550 | 42.592 | 79.507 | 111 | 4.05 | 1.04 |
| Cl | 4 | 2.335 | 19.521 | 42.580 | 79.501 | 110 | 4.04 | 1.03 |
| Cl | 4 | 2.332 | 19.586 | 42.608 | 79.516 | 111 | 4.06 | 1.04 |
| Cl | 4 | 2.335 | 19.437 | 42.553 | 79.487 | 109 | 4.01 | 1.02 |
| Cl | 4 | 2.338 | 19.430 | 42.535 | 79.477 | 109 | 3.99 | 1.02 |
| Cr | 4 | 2.333 | 23.973 | 44.471 | 80.494 | 245 | 4.16 | 1.07 |
| Cr | 2 | 2.333 | 24.078 | 44.517 | 80.519 | 247 | 4.19 | 1.08 |
| Cr | 2 | 2.332 | 24.084 | 44.512 | 80.516 | 247 | 4.18 | 1.08 |
| Sn | 4 | 2.274 | 14.890 | 42.253 | 79.366 | 346 | 1.12 | 0.29 |

### Limits

As a test, six supercells were drawn from the harmonic phonons' own distribution of displacements, with zero-point motion. This is the rms force that the harmonic constants miss in them, as a share of the whole, at the first of 100, 300 and 600 K where it passes 40%. The test's supercell is smaller than the phonons', and has harmonic constants of its own. A large share need not shift an element's mean frequency much.

| T (K) | All atoms of S3 | Cl | Cr | Sn |
| --- | --- | --- | --- | --- |
| 300 | 49% | 56% | 23% | 48% |

The motion is harmonic, so the peaks are symmetric. These values have no error bar of their own. The potential has no spins, so magnetic order, its heat capacity and its coupling to the lattice are left out. In S3 49% of the rms force at 300 K isn't harmonic, so its values at that temperature and above are rough. No separate long-range electric term is added to the phonons, so the splitting of longitudinal from transverse optical modes is missing at Γ and rough near it.

## Optical properties of Cr2SnCl10 in polymorph S3

It is one ordered structure, in space group C2.

#### Set-up

The cell has 52 atoms, and these vectors in Å, which fix the axes x, y and z and all fractional coordinates: a₁ = (10.2540, -0.0006, -0.0050); a₂ = (-0.0009, 11.9033, 0.0042); a₃ = (-5.1254, -3.0415, 11.8069). The ground state is that of r²SCAN+rVV10 in VASP, at 600 eV on a 2×2×2 mesh, with 448 valence electrons. A Hubbard U − J of 2.3 eV on the d shell of Cr is added, as calculated in VASP for this composition, chosen within the range tried to match HSE06's moment, and the structure is kept as it was relaxed, without a U and with the relaxation's own spins. The spins are in the lowest collinear order that was found for a cell of 52 atoms, with all parallel.

```
       N       E                     dE             d eps       ncg     rms          rms(c)
DAV:   1     0.811524523193E+04    0.81152E+04   -0.17709E+05 15885   0.539E+03
DAV:   2     0.233969693913E+04   -0.57755E+04   -0.52488E+04 17880   0.177E+03
DAV:   3     0.657781987175E+02   -0.22739E+04   -0.21321E+04 18225   0.739E+02
DAV:   4    -0.539914838751E+03   -0.60569E+03   -0.58365E+03 17970   0.490E+02
DAV:   5    -0.653665882520E+03   -0.11375E+03   -0.11035E+03 18150   0.265E+02
DAV:   6    -0.675947256306E+03   -0.22281E+02   -0.21658E+02 18240   0.125E+02    0.694E+01
DAV:   7    -0.508410333445E+03    0.16754E+03   -0.26377E+02 17520   0.121E+02    0.340E+01
DAV:   8    -0.518399722798E+03   -0.99894E+01   -0.41555E+01 18240   0.485E+01    0.290E+01
DAV:   9    -0.521291167719E+03   -0.28914E+01   -0.95855E+00 18240   0.319E+01    0.174E+01
DAV:  10    -0.521657941843E+03   -0.36677E+00   -0.49794E+00 18195   0.183E+01    0.760E+00
DAV:  11    -0.522236164050E+03   -0.57822E+00   -0.11775E+00 18180   0.101E+01    0.308E+00
DAV:  12    -0.522197789540E+03    0.38375E-01   -0.21730E-01 17985   0.605E+00    0.157E+00
DAV:  13    -0.522177163899E+03    0.20626E-01   -0.10171E-01 17580   0.233E+00    0.970E-01
DAV:  14    -0.522172172856E+03    0.49910E-02   -0.32088E-02 17190   0.194E+00    0.399E-01
DAV:  15    -0.522168111908E+03    0.40609E-02   -0.72555E-03 18210   0.973E-01    0.284E-01
DAV:  16    -0.522164841789E+03    0.32701E-02   -0.18121E-03 17670   0.518E-01    0.176E-01
DAV:  17    -0.522162396631E+03    0.24452E-02   -0.26409E-03 16605   0.393E-01    0.163E-01
DAV:  18    -0.522160930347E+03    0.14663E-02   -0.29431E-03 16245   0.374E-01    0.111E-01
DAV:  19    -0.522161017219E+03   -0.86871E-04   -0.40968E-03 15855   0.271E-01    0.650E-02
DAV:  20    -0.522161032300E+03   -0.15081E-04   -0.40045E-04 15060   0.133E-01    0.648E-02
DAV:  21    -0.522161025207E+03    0.70924E-05   -0.14294E-05  7980   0.580E-02
   1 F= -.52216103E+03 E0= -.52216103E+03  d E =-.393738E-53  mag=    24.0000
```

Its density was then held while many empty bands were found on other meshes. ε₂ is the sum of the squared dipoles of all the vertical transitions at each energy, broadened by Gaussians of 0.1 eV, since tetrahedra need too much memory in so large a cell. This treats electrons and holes as independent, so it has no excitons, no local fields and no transitions that need a phonon. These are the optical run's main settings.

```
ENCUT = 600
NBANDS = 631
ISMEAR = 0
SIGMA = 0.1
ISPIN = 2
LDAU = True
LDAUL = -1 2 -1
LDAUU = 0.0 2.3 0.0
METAGGA = R2SCAN
LUSE_VDW = True
BPARAM = 11.95
CPARAM = 0.0093
ICHARG = 11
LOPTICS = True
OMEGAMAX = 120
NEDOS = 12001
CSHIFT = 1e-06
```

#### Convergence

On the 1×1×1 mesh VASP's real part begins with the static tensor:

```
  frequency dependent      REAL DIELECTRIC FUNCTION (independent particle, no local field effects) density-density
     E(ev)        X           Y           Z
    0.000000    3.594457    3.607084    3.433462
```

On the 2×2×2 mesh VASP's real part begins with the static tensor:

```
  frequency dependent      REAL DIELECTRIC FUNCTION (independent particle, no local field effects) density-density
     E(ev)        X           Y           Z
    0.000000    3.569643    3.568885    3.412397
```

| Mesh | Distinct points | Bands | Complete to (eV) | Least direct gap (eV) | ε₁(0) along x | Along y | Along z | Mean |
| --- | --- | --- | --- | --- | --- | --- | --- | --- |
| 1×1×1 | 1 | 660 | 25.85 | 3.342 | 3.594 | 3.607 | 3.433 | 3.545 |
| 2×2×2 | 8 | 660 | 25.54 | 3.318 | 3.569 | 3.569 | 3.412 | 3.517 |

A run is complete up to its top band's lowest level, measured from the valence top. VASP rounds the number of bands up to suit its processors, so two meshes can have unlike numbers. The finer mesh is the one used from here on. As a check, the static limit was also summed directly from the dipoles at the mesh's points, as ε = 1 + (8π e²/V) Σ w r²/ΔE, where r² is the squared dipole as a mean over x, y and z, with e² = 14.400 eV Å, V = 1440.93 Å³ and w each point's weight with its spins. That gives 3.517, against 3.517 from VASP. Up to 23 eV, where both runs are complete, this sum is 3.509 on the coarser mesh and 3.480 on the finer. The table shows how this sum and the oscillator strengths build up with the transitions' energy.

| Up to (eV) | ε₁(0) so far | Electrons' worth of strength |
| --- | --- | --- |
| 4 | 1.116 | 1.63 |
| 5 | 1.465 | 9.19 |
| 6 | 1.737 | 17.63 |
| 7 | 1.989 | 29.05 |
| 8 | 2.167 | 39.58 |
| 9 | 2.311 | 50.21 |
| 10 | 2.433 | 62.12 |
| 11 | 2.608 | 82.10 |
| 12 | 2.779 | 105.91 |
| 14 | 3.110 | 163.87 |
| 16 | 3.299 | 207.47 |
| 18 | 3.391 | 235.18 |
| 20 | 3.444 | 254.95 |
| 22 | 3.472 | 267.71 |
| 24 | 3.487 | 275.69 |
| 26 | 3.495 | 281.36 |
| 28 | 3.499 | 284.21 |
| 30 | 3.502 | 286.36 |
| all | 3.517 | 317.56 |

A complete set of bands would give about the cell's 448 electrons, so 130 are missing, all in transitions above 25.54 eV. One electron's strength at the energy ΔE adds (4π e² ħ²/mV)/ΔE² = 0.96 eV²/ΔE² to the static permittivity. So the permittivity here is too low, by at most 130 × 0.96/25.54² = 0.19, and by less as far as those transitions lie higher.

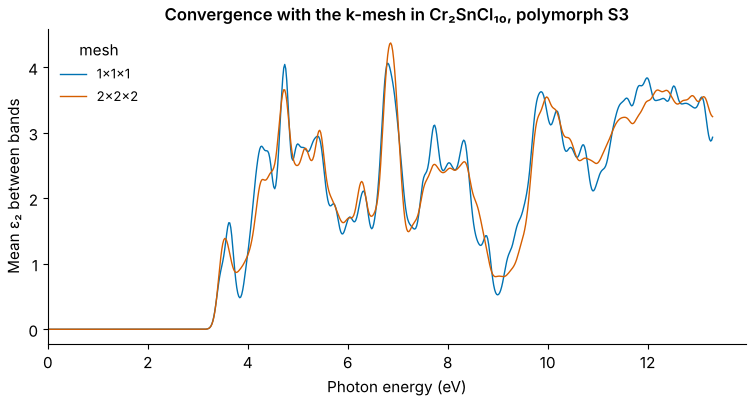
The mean ε₂ of transitions between bands on each k-mesh, as calculated, with no shift and no further smoothing.

#### The gap

The band edges were sought on the finer mesh and in a further run at the held density, at Γ and at the points where the band edges lay without a U. These are VASP's levels in eV round the gap, where the edges and the least direct gap lie.

```
 spin component 1
 k-point     2 :       0.5000    0.0000    0.0000
  band No.  band energies     occupation
    235      -0.3262      1.00000
    236      -0.3151      1.00000
    237       3.0287      0.00000
    238       3.0328      0.00000
 spin component 1
 k-point     1 :       0.5000    0.5000    0.0000
  band No.  band energies     occupation
    235      -0.3352      1.00000
    236      -0.3289      1.00000
    237       2.9894      0.00000
    238       2.9932      0.00000
```

So r²SCAN+rVV10+U has the valence top at (0.5, 0, 0), spin 1 and the conduction bottom at (0.5, 0.5, 0), spin 1, and its gap is 2.9894 − (-0.3151) = 3.304 eV. The least direct gap is 3.318 eV, at (0.5, 0.5, 0), spin 1.

A semilocal functional tends to make gaps too narrow, so the levels were calculated again in the hybrid HSE06, with no U. A gap needs fewer k-points than a spectrum does. It was run at 500 eV on a 2×1×1 mesh, with the points where the band edges lay without a U added at no weight where the mesh lacks them. r²SCAN+U was run first with the same settings and no rVV10, to give the starting orbitals and a gap to compare with.

```
 spin component 1
 k-point     1 :       0.0000    0.0000    0.0000
  band No.  band energies     occupation
    235      -0.3271      1.00000
    236      -0.3225      1.00000
    237       3.0219      0.00000
    238       3.0231      0.00000
 k-point     2 :       0.5000    0.0000    0.0000
  band No.  band energies     occupation
    235      -0.3210      1.00000
    236      -0.3102      1.00000
    237       3.0347      0.00000
    238       3.0392      0.00000
 k-point     3 :       0.3333    0.5000    0.0000
  band No.  band energies     occupation
    235      -0.3325      1.00000
    236      -0.3280      1.00000
    237       3.0053      0.00000
    238       3.0104      0.00000
 spin component 2
 k-point     1 :       0.0000    0.0000    0.0000
  band No.  band energies     occupation
    211      -0.6019      1.00000
    212      -0.5902      1.00000
    213       3.3704      0.00000
    214       3.5404      0.00000
 k-point     2 :       0.5000    0.0000    0.0000
  band No.  band energies     occupation
    211      -0.6114      1.00000
    212      -0.6007      1.00000
    213       3.5089      0.00000
    214       3.5119      0.00000
 k-point     3 :       0.3333    0.5000    0.0000
  band No.  band energies     occupation
    211      -0.6969      1.00000
    212      -0.6773      1.00000
    213       3.5789      0.00000
    214       3.5922      0.00000
```

Its gap is 3.0053 − (-0.3102) = 3.316 eV, and its least direct gap among these few points 3.333 eV. The hybrid then took these settings and cycles.

```
ENCUT = 500
NBANDS = 260
ISPIN = 2
GGA = PE
LHFCALC = True
HFSCREEN = 0.20787
PRECFOCK = Fast
```

```
       N       E                     dE             d eps       ncg     rms          rms(c)
DAV:   1    -0.300750163875E+03   -0.30075E+03   -0.78111E+00  5190   0.176E+01    0.351E+00
DAV:   2    -0.300864118963E+03   -0.11396E+00   -0.79317E-01  6190   0.503E+00    0.418E+00
DAV:   3    -0.300869934919E+03   -0.58160E-02   -0.66047E-02  6060   0.209E+00    0.345E+00
DAV:   4    -0.300868260421E+03    0.16745E-02   -0.11148E-02  4550   0.925E-01    0.267E+00
DAV:   5    -0.300866593683E+03    0.16667E-02   -0.26646E-03  2580   0.463E-01    0.201E+00
DAV:   6    -0.300865818265E+03    0.77542E-03   -0.29098E-03  2450   0.492E-01    0.152E+00
DAV:   7    -0.300865522974E+03    0.29529E-03   -0.17166E-03  2080   0.494E-01
   1 F= -.30086552E+03 E0= -.30086552E+03  d E =-.727286E-50  mag=    24.0000
```

These are its levels at every point that was run.

```
 spin component 1
 k-point     1 :       0.0000    0.0000    0.0000
  band No.  band energies     occupation
    235      -0.8770      1.00000
    236      -0.8559      1.00000
    237       3.2822      0.00000
    238       3.2828      0.00000
 k-point     2 :       0.5000    0.0000    0.0000
  band No.  band energies     occupation
    235      -0.8535      1.00000
    236      -0.8428      1.00000
    237       3.3051      0.00000
    238       3.3056      0.00000
 k-point     3 :       0.3333    0.5000    0.0000
  band No.  band energies     occupation
    235      -0.8705      1.00000
    236      -0.8670      1.00000
    237       3.2618      0.00000
    238       3.2671      0.00000
 spin component 2
 k-point     1 :       0.0000    0.0000    0.0000
  band No.  band energies     occupation
    211      -1.1636      1.00000
    212      -1.1427      1.00000
    213       3.6860      0.00000
    214       3.8916      0.00000
 k-point     2 :       0.5000    0.0000    0.0000
  band No.  band energies     occupation
    211      -1.2022      1.00000
    212      -1.1916      1.00000
    213       3.8432      0.00000
    214       3.8513      0.00000
 k-point     3 :       0.3333    0.5000    0.0000
  band No.  band energies     occupation
    211      -1.2771      1.00000
    212      -1.2613      1.00000
    213       3.9132      0.00000
    214       3.9357      0.00000
```

The valence top lies at (0.5, 0, 0) in spin 1 and the conduction bottom at (0.333, 0.5, 0) in spin 1, so the gap is 3.2618 − (-0.8428) = 4.105 eV. Among these points the least direct gap is 4.129 eV, at (0.333, 0.5, 0). At the same settings the hybrid thus changes the gap by +0.789 eV. Those settings, with no rVV10, a lower cutoff and fewer points, take the gap from r²SCAN+rVV10+U's 3.304 to 3.316 eV, which no error bar here covers. Against the gap of the spectrum's own bands, HSE06's lies 4.1046 − 3.3045 = 0.8001 eV higher. Moving all their empty levels up by that puts their least direct gap at 3.318 + 0.800 = 4.12 eV.

These are the gaps within each spin, from the levels of those two runs.

| Spin | r²SCAN+U (eV) | HSE06 (eV) | Change |
| --- | --- | --- | --- |
| 1 | 3.316 | 4.105 | +0.789 |
| 2 | 3.961 | 4.829 | +0.868 |

For an error bar both were run again on a 1×1×1 mesh. First r²SCAN+U, then HSE06:

```
 spin component 1
 k-point     1 :       0.0000    0.0000    0.0000
  band No.  band energies     occupation
    235      -0.3187      1.00000
    236      -0.3159      1.00000
    237       3.0307      0.00000
    238       3.0310      0.00000
 spin component 1
 k-point     2 :       0.3333    0.5000    0.0000
  band No.  band energies     occupation
    235      -0.3242      1.00000
    236      -0.3198      1.00000
    237       3.0098      0.00000
    238       3.0148      0.00000
```

```
 spin component 1
 k-point     1 :       0.0000    0.0000    0.0000
  band No.  band energies     occupation
    235      -0.8747      1.00000
    236      -0.8532      1.00000
    237       3.2899      0.00000
    238       3.2910      0.00000
 spin component 1
 k-point     2 :       0.3333    0.5000    0.0000
  band No.  band energies     occupation
    235      -0.8638      1.00000
    236      -0.8602      1.00000
    237       3.2615      0.00000
    238       3.2664      0.00000
```

Here the gaps are 3.0098 − (-0.3159) = 3.326 eV and 3.2615 − (-0.8532) = 4.115 eV, so the hybrid's change is +0.789 eV. HSE06's gaps on the two meshes differ by |4.1046 − 4.1147| = 0.0101 eV.

Spin–orbit coupling was left out, since without a U no p, d or f shell of arsenic or a heavier element makes up 5% of either band edge.

#### Which transitions are allowed

A transition's oscillator strength along an axis is f = ΔE |r|² / (ħ²/2m), with r the dipole between its two states, read from VASP's file WAVEDER. It is added up over degenerate levels, for one spin. ħ²/2m is 3.810 eV Å². Here and below, physical constants are CODATA's. V1 is the highest filled band and C1 the lowest empty one. Here a transition counts as allowed if f reaches 0.05 along some axis, as forbidden if it stays under 0.001, and as weak in between. These are the lowest at the points of the further run, among those from at most the 11 highest filled bands to at most the 7 lowest empty ones, with r²SCAN+rVV10+U's own energies.

At (0.5, 0.5, 0):

| ΔE (eV) | Spin | From | To | r² along x, y, z (Å²) | f along x | f along y | f along z | Kind |
| --- | --- | --- | --- | --- | --- | --- | --- | --- |
| 3.318 | 1 | V1 (Cl p 57% and Cr d 42%) | C1 (Cr d 81% and Cl p 17%) | 0.0004, 0.0053, 0.0002 | 0.0004 | 0.0046 | 0.0002 | weak |
| 3.322 | 1 | V1 (Cl p 57% and Cr d 42%) | C2 (Cr d 82% and Cl p 17%) | 0.0000, 0.0000, 0.0000 | 0.0000 | 0.0000 | 0.0000 | forbidden |
| 3.325 | 1 | V2 (Cl p 57% and Cr d 42%) | C1 (Cr d 81% and Cl p 17%) | 0.0000, 0.0000, 0.0000 | 0.0000 | 0.0000 | 0.0000 | forbidden |
| 3.328 | 1 | V2 (Cl p 57% and Cr d 42%) | C2 (Cr d 82% and Cl p 17%) | 0.0001, 0.0097, 0.0002 | 0.0001 | 0.0084 | 0.0002 | weak |
| 3.335 | 1 | V1 (Cl p 57% and Cr d 42%) | C3 (Cr d 80% and Cl p 17%) | 0.0000, 0.0080, 0.0019 | 0.0000 | 0.0070 | 0.0016 | weak |
| 3.337 | 1 | V3 (Cl p 57% and Cr d 43%) | C1 (Cr d 81% and Cl p 17%) | 0.0000, 0.0001, 0.0000 | 0.0000 | 0.0001 | 0.0000 | forbidden |
| 3.338 | 1 | V1 (Cl p 57% and Cr d 42%) | C4 (Cr d 80% and Cl p 17%) | 0.0000, 0.0000, 0.0000 | 0.0000 | 0.0000 | 0.0000 | forbidden |
| 3.339 | 1 | V4 (Cl p 57% and Cr d 43%) | C1 (Cr d 81% and Cl p 17%) | 0.0002, 0.0298, 0.0005 | 0.0002 | 0.0261 | 0.0004 | weak |
| 3.341 | 1 | V3 (Cl p 57% and Cr d 43%) | C2 (Cr d 82% and Cl p 17%) | 0.0002, 0.0125, 0.0003 | 0.0002 | 0.0110 | 0.0003 | weak |
| 3.342 | 1 | V2 (Cl p 57% and Cr d 42%) | C3 (Cr d 80% and Cl p 17%) | 0.0000, 0.0000, 0.0000 | 0.0000 | 0.0000 | 0.0000 | forbidden |
| 3.343 | 1 | V4 (Cl p 57% and Cr d 43%) | C2 (Cr d 82% and Cl p 17%) | 0.0000, 0.0000, 0.0000 | 0.0000 | 0.0000 | 0.0000 | forbidden |
| 3.345 | 1 | V2 (Cl p 57% and Cr d 42%) | C4 (Cr d 80% and Cl p 17%) | 0.0001, 0.0041, 0.0004 | 0.0001 | 0.0036 | 0.0003 | weak |

At Γ:

| ΔE (eV) | Spin | From | To | r² along x, y, z (Å²) | f along x | f along y | f along z | Kind |
| --- | --- | --- | --- | --- | --- | --- | --- | --- |
| 3.343 | 1 | V1 (Cr d 50% and Cl p 49%) | C1+2 (Cr d 81% and Cl p 17%) | 0.0035, 0.0000, 0.0000 | 0.0030 | 0.0000 | 0.0000 | weak |
| 3.348 | 1 | V2 (Cl p 60% and Cr d 39%) | C1+2 (Cr d 81% and Cl p 17%) | 0.0204, 0.0000, 0.0000 | 0.0179 | 0.0000 | 0.0000 | weak |
| 3.350 | 1 | V3 (Cl p 58% and Cr d 42%) | C1+2 (Cr d 81% and Cl p 17%) | 0.0327, 0.0000, 0.0000 | 0.0288 | 0.0000 | 0.0000 | weak |
| 3.369 | 1 | V1 (Cr d 50% and Cl p 49%) | C3 (Cr d 82% and Cl p 17%) | 0.0000, 0.0000, 0.0000 | 0.0000 | 0.0000 | 0.0000 | forbidden |
| 3.374 | 1 | V2 (Cl p 60% and Cr d 39%) | C3 (Cr d 82% and Cl p 17%) | 0.0007, 0.0000, 0.0000 | 0.0006 | 0.0000 | 0.0000 | forbidden |
| 3.377 | 1 | V3 (Cl p 58% and Cr d 42%) | C3 (Cr d 82% and Cl p 17%) | 0.0000, 0.0000, 0.0000 | 0.0000 | 0.0000 | 0.0000 | forbidden |
| 3.398 | 1 | V1 (Cr d 50% and Cl p 49%) | C4 (Cr d 84% and Cl p 15%) | 0.0000, 0.0000, 0.0000 | 0.0000 | 0.0000 | 0.0000 | forbidden |
| 3.400 | 1 | V1 (Cr d 50% and Cl p 49%) | C5 (Cr d 81% and Cl p 16%) | 0.0000, 0.0000, 0.0000 | 0.0000 | 0.0000 | 0.0000 | forbidden |
| 3.403 | 1 | V2 (Cl p 60% and Cr d 39%) | C4 (Cr d 84% and Cl p 15%) | 0.0000, 0.0008, 0.0007 | 0.0000 | 0.0008 | 0.0006 | forbidden |
| 3.405 | 1 | V3 (Cl p 58% and Cr d 42%) | C4 (Cr d 84% and Cl p 15%) | 0.0000, 0.0000, 0.0000 | 0.0000 | 0.0000 | 0.0000 | forbidden |
| 3.406 | 1 | V2 (Cl p 60% and Cr d 39%) | C5 (Cr d 81% and Cl p 16%) | 0.0000, 0.0028, 0.0000 | 0.0000 | 0.0025 | 0.0000 | weak |
| 3.408 | 1 | V3 (Cl p 58% and Cr d 42%) | C5 (Cr d 81% and Cl p 16%) | 0.0000, 0.0000, 0.0000 | 0.0000 | 0.0000 | 0.0000 | forbidden |

At (0.333, 0.5, 0):

| ΔE (eV) | Spin | From | To | r² along x, y, z (Å²) | f along x | f along y | f along z | Kind |
| --- | --- | --- | --- | --- | --- | --- | --- | --- |
| 3.331 | 1 | V1 (Cl p 58% and Cr d 41%) | C1 (Cr d 81% and Cl p 17%) | 0.0001, 0.0036, 0.0001 | 0.0001 | 0.0031 | 0.0001 | weak |
| 3.335 | 1 | V2 (Cl p 58% and Cr d 41%) | C1 (Cr d 81% and Cl p 17%) | 0.0012, 0.0001, 0.0001 | 0.0010 | 0.0001 | 0.0001 | weak |
| 3.336 | 1 | V1 (Cl p 58% and Cr d 41%) | C2 (Cr d 81% and Cl p 17%) | 0.0008, 0.0016, 0.0000 | 0.0007 | 0.0014 | 0.0000 | weak |
| 3.341 | 1 | V2 (Cl p 58% and Cr d 41%) | C2 (Cr d 81% and Cl p 17%) | 0.0000, 0.0040, 0.0007 | 0.0000 | 0.0035 | 0.0006 | weak |
| 3.349 | 1 | V3 (Cl p 58% and Cr d 42%) | C1 (Cr d 81% and Cl p 17%) | 0.0003, 0.0030, 0.0000 | 0.0003 | 0.0027 | 0.0000 | weak |
| 3.352 | 1 | V4 (Cl p 58% and Cr d 42%) | C1 (Cr d 81% and Cl p 17%) | 0.0008, 0.0124, 0.0000 | 0.0007 | 0.0109 | 0.0000 | weak |
| 3.354 | 1 | V3 (Cl p 58% and Cr d 42%) | C2 (Cr d 81% and Cl p 17%) | 0.0021, 0.0084, 0.0001 | 0.0018 | 0.0073 | 0.0001 | weak |
| 3.357 | 1 | V1 (Cl p 58% and Cr d 41%) | C3 (Cr d 81% and Cl p 17%) | 0.0000, 0.0007, 0.0008 | 0.0000 | 0.0006 | 0.0007 | forbidden |
| 3.357 | 1 | V4 (Cl p 58% and Cr d 42%) | C2 (Cr d 81% and Cl p 17%) | 0.0002, 0.0027, 0.0000 | 0.0002 | 0.0024 | 0.0000 | weak |
| 3.361 | 1 | V2 (Cl p 58% and Cr d 41%) | C3 (Cr d 81% and Cl p 17%) | 0.0046, 0.0042, 0.0000 | 0.0041 | 0.0037 | 0.0000 | weak |
| 3.366 | 1 | V1 (Cl p 58% and Cr d 41%) | C4 (Cr d 81% and Cl p 17%) | 0.0041, 0.0015, 0.0018 | 0.0036 | 0.0014 | 0.0016 | weak |
| 3.370 | 1 | V2 (Cl p 58% and Cr d 41%) | C4 (Cr d 81% and Cl p 17%) | 0.0000, 0.0003, 0.0001 | 0.0000 | 0.0003 | 0.0001 | forbidden |

The lowest transition, at (0.5, 0.5, 0), goes from Cl p 57% and Cr d 42% to Cr d 81% and Cl p 17%. It is weak, with f = 0.005 along y. The lowest allowed one at the points listed lies 0.104 eV higher, at (0.5, 0.5, 0).

#### The spectrum

These are rows of VASP's imaginary part, every 0.1 eV and then every 0.5, on the 2×2×2 mesh, from just under the gap, before any shift.

```
  frequency dependent IMAGINARY DIELECTRIC FUNCTION (independent particle, no local field effects) density-density
     E(ev)      X         Y         Z
    3.100000    0.000095    0.000203    0.000015
    3.200000    0.008113    0.010853    0.001100
    3.300000    0.154736    0.150439    0.028172
    3.400000    0.858923    0.764738    0.296879
    3.500000    1.554679    1.349176    1.043417
    3.600000    1.252455    1.375264    1.275328
    3.700000    1.073812    1.126883    0.658496
    3.800000    1.099988    1.123030    0.382696
    3.900000    1.136077    1.301897    0.484789
    4.000000    1.118143    1.523751    0.756549
    4.100000    1.473311    1.619746    1.231394
    4.200000    2.057373    2.025675    1.901232
    4.300000    2.284108    2.229151    2.389846
    4.400000    2.173440    2.294701    2.524493
    4.500000    2.363488    2.422135    2.509247
    4.600000    3.073661    3.111485    2.421614
    4.700000    4.099507    4.256385    2.492443
    4.800000    4.090118    3.655394    2.278804
    4.900000    3.332523    2.814996    1.786662
    5.000000    2.998523    2.874549    1.619914
    5.100000    3.267072    2.977107    1.821833
    5.200000    3.221188    2.813698    2.052725
    5.300000    2.989403    2.647858    2.140991
    5.400000    2.875955    3.205935    2.861663
    5.500000    2.300148    3.164905    2.918297
    5.600000    1.881922    2.419415    2.263483
    5.700000    1.907676    1.830803    2.173863
    5.800000    1.735820    1.625974    1.956631
    5.900000    1.605171    1.565935    1.672723
    6.000000    1.723164    1.646678    1.690032
    6.100000    1.800960    1.728038    1.594474
    6.200000    2.312472    2.237328    1.553330
    6.300000    2.574199    2.638162    1.527260
    6.400000    1.919720    2.036986    1.583590
    6.500000    1.511290    1.791872    1.887564
    6.600000    1.806099    2.194181    2.013711
    6.700000    2.949834    3.047805    3.193536
    6.800000    4.068068    4.040305    4.445975
    6.900000    4.673096    4.244553    3.812568
    7.000000    3.887800    2.998152    2.899486
    7.100000    2.218781    1.696611    2.249819
    7.200000    1.162801    1.236480    2.066822
    7.300000    1.222952    1.302988    2.254457
    7.400000    1.491887    1.677415    2.034641
    7.500000    1.888495    2.134180    2.268729
    7.600000    2.052785    2.261888    2.618096
    7.700000    2.263195    2.489706    2.758087
    7.800000    2.318295    2.467151    2.630004
    7.900000    2.358747    2.229236    2.570906
    8.000000    2.311167    2.312637    2.671090
    8.100000    2.318598    2.351083    2.673189
    8.200000    2.464229    2.475523    2.441731
    8.300000    2.750289    2.585772    2.313269
    8.400000    2.575398    2.585969    2.179926
    8.500000    2.056667    2.080488    2.095917
    8.600000    1.926366    1.631381    2.034911
    8.700000    1.542944    1.377575    1.660548
    8.800000    1.105273    1.202308    1.101614
    8.900000    0.707900    0.950144    0.868534
    9.000000    0.661810    0.834681    0.937866
    9.100000    0.749104    0.774346    0.901626
    9.200000    0.877633    0.825958    0.812714
    9.300000    1.023971    0.841778    0.944394
    9.400000    1.243605    0.950456    1.172015
    9.500000    1.537170    1.265770    1.359872
    9.600000    1.871636    1.956262    1.672829
    9.700000    2.711059    3.004355    2.299475
    9.800000    3.611691    3.143282    2.917058
    9.900000    3.855362    2.979082    3.395602
   10.000000    3.839013    3.216471    3.523153
   10.100000    3.442597    3.489800    3.234350
   10.200000    3.407008    3.429544    3.028614
   10.300000    3.127929    3.218736    2.664629
   10.400000    2.829345    3.337835    2.630213
   10.500000    2.783826    2.853635    2.793623
   10.600000    2.516716    2.586590    2.711800
   10.700000    2.322194    2.603151    2.864876
   10.800000    2.352642    2.511689    2.921853
   10.900000    2.483434    2.452324    2.761861
   11.000000    2.531094    2.427888    2.665807
   11.100000    2.627345    2.683422    2.708021
   11.200000    2.839516    2.893470    2.780899
   11.300000    2.992661    3.022691    3.079358
   11.400000    3.206116    3.197634    3.164085
   11.500000    3.377308    3.213760    3.095140
   11.600000    3.218150    3.246504    3.191360
   11.700000    3.130880    3.075347    3.198688
   11.800000    3.213557    3.291718    3.250181
   11.900000    3.166126    3.585969    3.376927
   12.000000    3.274520    3.536201    3.664991
   12.100000    3.615851    3.356495    3.706153
   12.200000    3.673099    3.550430    3.706184
   12.300000    3.537597    3.661958    3.677264
   12.400000    3.465805    3.870167    3.606012
   12.500000    3.262126    3.856223    3.455002
   12.600000    3.254956    3.661038    3.402244
   12.700000    3.329753    3.586592    3.554130
   12.800000    3.391724    3.511433    3.632519
   12.900000    3.574969    3.436922    3.691982
   13.000000    3.581000    3.258916    3.603355
   13.100000    3.600480    3.434330    3.602941
   13.200000    3.502792    3.471238    3.323787
   13.300000    3.238256    3.332999    3.162903
   13.500000    3.237962    3.118151    3.175370
   14.000000    2.718926    2.732836    3.067530
   14.500000    2.705681    2.466591    2.666148
   15.000000    2.163038    2.338100    2.180100
   15.500000    1.709397    1.814419    1.853401
   16.000000    1.631935    1.468049    1.480656
   16.500000    1.393107    1.373116    1.277369
   17.000000    1.219849    1.297238    1.154618
   17.500000    1.143448    1.055273    1.072096
   18.000000    0.939076    0.947780    0.952373
   18.500000    0.883264    0.830968    0.975468
   19.000000    0.753102    0.713735    0.853403
   19.500000    0.639190    0.649057    0.731105
   20.000000    0.627934    0.608901    0.605587
   20.500000    0.496173    0.508982    0.522213
   21.000000    0.460038    0.425752    0.454786
   21.500000    0.377575    0.400966    0.398791
   22.000000    0.329443    0.354900    0.329936
   22.500000    0.269182    0.301664    0.284917
   23.000000    0.304784    0.291825    0.258002
   23.500000    0.223011    0.220203    0.224523
   24.000000    0.193931    0.195078    0.199495
```

Every transition under 30 eV was moved up by the 0.800 eV that brings the gap to HSE06's, with its dipole kept, and ε₁ was found again. That takes the mean static permittivity from 3.52 to 3.28, with principal values from 3.19 to 3.33.

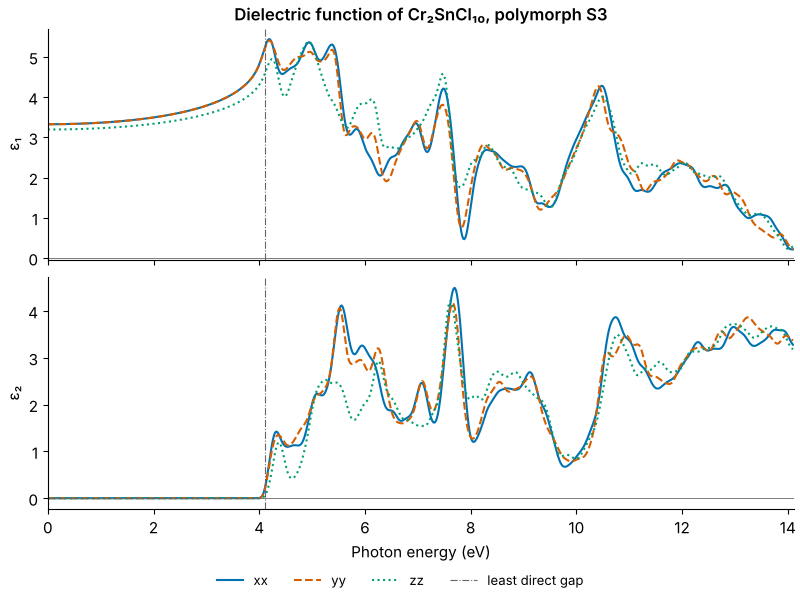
The real (top) and imaginary (bottom) diagonal parts of the dielectric tensor from independent transitions in r²SCAN+rVV10+U, moved up by 0.80 eV to HSE06's gap, smoothed by 0.05 eV.

The table gives the tensor that results, in the axes above, each value as a mean over 0.02 eV. The complex index is n + ik = √ε, the absorption coefficient is α = 4πk/λ, and the reflectance face on is |(√ε − 1)/(√ε + 1)|². In the table n, k and α are those of the mean of the tensor's diagonal, and R is the mean over its three principal polarisations.

| Energy (eV) | ε₁ xx | ε₁ yy | ε₁ zz | ε₁ yz | ε₂ xx | ε₂ yy | ε₂ zz | ε₂ yz | n | k | α (1/µm) | R (%) |
| --- | --- | --- | --- | --- | --- | --- | --- | --- | --- | --- | --- | --- |
| 0.0 | 3.33 | 3.32 | 3.19 | 0.00 | 0.00 | 0.00 | 0.00 | 0.00 | 1.812 | 0.000 | 0.00 | 8.3 |
| 0.5 | 3.34 | 3.33 | 3.20 | 0.00 | 0.00 | 0.00 | 0.00 | 0.00 | 1.814 | 0.000 | 0.00 | 8.4 |
| 1.0 | 3.36 | 3.36 | 3.23 | 0.00 | 0.00 | 0.00 | 0.00 | 0.00 | 1.822 | 0.000 | 0.00 | 8.5 |
| 1.5 | 3.42 | 3.41 | 3.27 | 0.00 | 0.00 | 0.00 | 0.00 | 0.00 | 1.835 | 0.000 | 0.00 | 8.7 |
| 2.0 | 3.49 | 3.49 | 3.34 | 0.00 | 0.00 | 0.00 | 0.00 | 0.00 | 1.855 | 0.000 | 0.00 | 9.0 |
| 2.5 | 3.61 | 3.61 | 3.43 | 0.00 | 0.00 | 0.00 | 0.00 | 0.00 | 1.885 | 0.000 | 0.00 | 9.4 |
| 3.0 | 3.79 | 3.79 | 3.58 | 0.00 | 0.00 | 0.00 | 0.00 | 0.00 | 1.928 | 0.000 | 0.00 | 10.0 |
| 3.2 | 3.88 | 3.88 | 3.65 | 0.00 | 0.00 | 0.00 | 0.00 | 0.00 | 1.951 | 0.000 | 0.00 | 10.4 |
| 3.3 | 3.94 | 3.94 | 3.70 | 0.00 | 0.00 | 0.00 | 0.00 | 0.00 | 1.965 | 0.000 | 0.00 | 10.6 |
| 3.4 | 4.00 | 4.00 | 3.75 | 0.00 | 0.00 | 0.00 | 0.00 | 0.00 | 1.980 | 0.000 | 0.00 | 10.8 |
| 3.5 | 4.08 | 4.08 | 3.80 | 0.00 | 0.00 | 0.00 | 0.00 | 0.00 | 1.996 | 0.000 | 0.00 | 11.1 |
| 3.6 | 4.16 | 4.16 | 3.87 | 0.00 | 0.00 | 0.00 | 0.00 | 0.00 | 2.016 | 0.000 | 0.00 | 11.3 |
| 3.7 | 4.26 | 4.26 | 3.94 | 0.00 | 0.00 | 0.00 | 0.00 | 0.00 | 2.038 | 0.000 | 0.00 | 11.7 |
| 3.8 | 4.38 | 4.38 | 4.03 | 0.00 | 0.00 | 0.00 | 0.00 | 0.00 | 2.065 | 0.000 | 0.00 | 12.1 |
| 3.9 | 4.55 | 4.54 | 4.14 | 0.00 | 0.00 | 0.00 | 0.00 | 0.00 | 2.100 | 0.000 | 0.00 | 12.6 |
| 4.0 | 4.79 | 4.78 | 4.29 | 0.00 | 0.00 | 0.00 | 0.00 | 0.00 | 2.150 | 0.000 | 0.00 | 13.3 |
| 4.1 | 5.22 | 5.19 | 4.54 | 0.00 | 0.00 | 0.00 | 0.00 | 0.00 | 2.233 | 0.000 | 0.00 | 14.5 |
| 4.2 | 5.56 | 5.50 | 4.94 | 0.02 | 0.85 | 0.78 | 0.30 | -0.01 | 2.313 | 0.139 | 5.91 | 15.9 |
| 4.3 | 5.02 | 5.13 | 4.93 | 0.01 | 1.53 | 1.34 | 1.04 | 0.00 | 2.261 | 0.289 | 12.59 | 15.6 |
| 4.4 | 4.52 | 4.72 | 4.18 | 0.05 | 1.26 | 1.36 | 1.27 | -0.03 | 2.137 | 0.303 | 13.52 | 13.9 |
| 4.5 | 4.62 | 4.66 | 3.94 | 0.08 | 1.08 | 1.12 | 0.66 | 0.03 | 2.111 | 0.226 | 10.32 | 13.2 |
| 4.6 | 4.73 | 4.86 | 4.37 | 0.06 | 1.12 | 1.13 | 0.38 | 0.09 | 2.166 | 0.203 | 9.45 | 14.0 |
| 4.7 | 4.78 | 5.00 | 4.77 | -0.01 | 1.14 | 1.30 | 0.48 | 0.11 | 2.213 | 0.220 | 10.49 | 14.7 |
| 4.8 | 5.03 | 4.99 | 5.12 | -0.09 | 1.12 | 1.52 | 0.76 | 0.08 | 2.261 | 0.250 | 12.17 | 15.5 |
| 4.9 | 5.37 | 5.09 | 5.39 | -0.09 | 1.46 | 1.62 | 1.23 | 0.01 | 2.319 | 0.310 | 15.41 | 16.5 |
| 5.0 | 5.35 | 5.14 | 5.34 | -0.08 | 2.06 | 2.04 | 1.91 | -0.02 | 2.337 | 0.429 | 21.74 | 17.4 |
| 5.1 | 4.92 | 4.87 | 4.87 | -0.06 | 2.28 | 2.21 | 2.38 | -0.01 | 2.267 | 0.505 | 26.10 | 17.0 |
| 5.2 | 4.92 | 4.90 | 4.48 | -0.11 | 2.15 | 2.28 | 2.51 | -0.13 | 2.244 | 0.516 | 27.19 | 16.8 |
| 5.3 | 5.20 | 4.99 | 4.04 | 0.14 | 2.37 | 2.41 | 2.52 | -0.14 | 2.245 | 0.542 | 29.10 | 17.1 |
| 5.4 | 5.39 | 5.32 | 3.90 | 0.10 | 3.09 | 3.12 | 2.44 | 0.11 | 2.294 | 0.628 | 34.39 | 18.3 |
| 5.5 | 4.78 | 4.39 | 3.59 | -0.09 | 4.07 | 4.26 | 2.49 | 0.03 | 2.217 | 0.813 | 45.32 | 19.3 |
| 5.6 | 3.47 | 2.94 | 3.25 | 0.01 | 4.12 | 3.65 | 2.26 | -0.09 | 1.983 | 0.843 | 47.85 | 17.5 |
| 5.7 | 2.98 | 3.18 | 3.23 | 0.07 | 3.33 | 2.81 | 1.78 | 0.01 | 1.900 | 0.695 | 40.14 | 14.7 |
| 5.8 | 3.21 | 3.29 | 3.60 | 0.01 | 2.99 | 2.89 | 1.63 | 0.03 | 1.944 | 0.644 | 37.85 | 14.6 |
| 5.9 | 3.19 | 3.21 | 3.85 | -0.02 | 3.26 | 2.99 | 1.82 | 0.00 | 1.971 | 0.683 | 40.82 | 15.5 |
| 6.0 | 2.70 | 2.88 | 3.82 | 0.02 | 3.23 | 2.83 | 2.05 | -0.05 | 1.907 | 0.709 | 43.09 | 15.2 |
| 6.1 | 2.52 | 3.12 | 3.95 | 0.05 | 2.99 | 2.65 | 2.14 | 0.02 | 1.912 | 0.679 | 41.96 | 14.9 |
| 6.2 | 2.20 | 3.06 | 3.89 | -0.04 | 2.87 | 3.18 | 2.86 | -0.02 | 1.912 | 0.777 | 48.81 | 16.1 |
| 6.3 | 1.98 | 2.17 | 2.87 | 0.08 | 2.30 | 3.18 | 2.93 | -0.07 | 1.730 | 0.809 | 51.69 | 14.7 |
| 6.4 | 2.30 | 1.85 | 2.73 | 0.12 | 1.87 | 2.42 | 2.26 | 0.03 | 1.652 | 0.662 | 42.92 | 11.7 |
| 6.5 | 2.54 | 2.05 | 2.78 | 0.09 | 1.90 | 1.82 | 2.17 | 0.14 | 1.674 | 0.586 | 38.63 | 10.7 |
| 6.6 | 2.53 | 2.48 | 2.69 | -0.06 | 1.74 | 1.62 | 1.95 | 0.17 | 1.686 | 0.526 | 35.16 | 10.0 |
| 6.7 | 2.86 | 2.75 | 2.81 | -0.16 | 1.62 | 1.58 | 1.68 | 0.06 | 1.739 | 0.468 | 31.81 | 9.9 |
| 6.8 | 3.02 | 3.02 | 3.01 | -0.16 | 1.73 | 1.66 | 1.69 | -0.07 | 1.799 | 0.470 | 32.38 | 10.7 |
| 6.9 | 3.29 | 3.26 | 3.03 | -0.03 | 1.80 | 1.74 | 1.60 | -0.17 | 1.846 | 0.464 | 32.44 | 11.2 |
| 7.0 | 3.40 | 3.51 | 3.24 | 0.09 | 2.30 | 2.24 | 1.55 | -0.09 | 1.914 | 0.530 | 37.62 | 12.7 |
| 7.1 | 2.82 | 2.91 | 3.39 | 0.08 | 2.56 | 2.63 | 1.53 | 0.00 | 1.846 | 0.606 | 43.63 | 13.1 |
| 7.2 | 2.54 | 2.64 | 3.73 | 0.03 | 1.93 | 2.04 | 1.59 | 0.03 | 1.799 | 0.515 | 37.55 | 11.4 |
| 7.3 | 3.13 | 3.19 | 3.92 | 0.01 | 1.53 | 1.80 | 1.88 | 0.00 | 1.903 | 0.456 | 33.76 | 11.8 |
| 7.4 | 3.93 | 3.73 | 4.27 | -0.01 | 1.80 | 2.18 | 2.00 | -0.02 | 2.053 | 0.486 | 36.45 | 14.1 |
| 7.5 | 4.35 | 3.87 | 4.80 | 0.08 | 2.94 | 3.05 | 3.19 | -0.08 | 2.196 | 0.697 | 52.97 | 17.9 |
| 7.6 | 3.69 | 3.24 | 3.42 | 0.15 | 4.08 | 4.04 | 4.44 | 0.06 | 2.107 | 0.993 | 76.50 | 20.8 |
| 7.7 | 2.28 | 1.70 | 2.00 | 0.03 | 4.67 | 4.26 | 3.83 | 0.14 | 1.829 | 1.163 | 90.75 | 21.8 |
| 7.8 | 0.70 | 0.61 | 1.70 | -0.07 | 3.88 | 3.01 | 2.90 | 0.08 | 1.486 | 1.097 | 86.75 | 19.8 |
| 7.9 | 0.34 | 0.96 | 1.89 | -0.05 | 2.21 | 1.68 | 2.24 | 0.00 | 1.296 | 0.787 | 63.05 | 13.1 |
| 8.0 | 1.28 | 1.77 | 2.38 | -0.01 | 1.17 | 1.24 | 2.08 | -0.03 | 1.442 | 0.519 | 42.05 | 7.5 |
| 8.1 | 2.14 | 2.41 | 2.43 | 0.05 | 1.23 | 1.31 | 2.25 | -0.02 | 1.604 | 0.496 | 40.75 | 8.8 |
| 8.2 | 2.57 | 2.83 | 2.53 | 0.09 | 1.48 | 1.68 | 2.04 | 0.05 | 1.703 | 0.509 | 42.31 | 10.0 |
| 8.3 | 2.72 | 2.80 | 2.86 | 0.01 | 1.89 | 2.13 | 2.27 | 0.16 | 1.774 | 0.591 | 49.75 | 11.8 |
| 8.4 | 2.65 | 2.65 | 2.74 | -0.11 | 2.05 | 2.26 | 2.62 | 0.10 | 1.764 | 0.655 | 55.74 | 12.6 |
| 8.5 | 2.61 | 2.55 | 2.46 | -0.10 | 2.27 | 2.49 | 2.74 | -0.02 | 1.746 | 0.715 | 61.62 | 13.3 |
| 8.6 | 2.45 | 2.20 | 2.27 | -0.03 | 2.32 | 2.46 | 2.62 | 0.01 | 1.686 | 0.732 | 63.82 | 13.0 |
| 8.7 | 2.34 | 2.20 | 2.25 | -0.10 | 2.36 | 2.24 | 2.58 | 0.01 | 1.667 | 0.718 | 63.29 | 12.6 |
| 8.8 | 2.26 | 2.25 | 2.17 | -0.09 | 2.32 | 2.32 | 2.69 | -0.07 | 1.664 | 0.734 | 65.45 | 12.8 |
| 8.9 | 2.27 | 2.20 | 1.85 | -0.02 | 2.31 | 2.34 | 2.68 | -0.10 | 1.632 | 0.748 | 67.47 | 12.9 |
| 9.0 | 2.29 | 2.15 | 1.71 | 0.02 | 2.46 | 2.47 | 2.43 | -0.08 | 1.621 | 0.757 | 69.07 | 13.0 |
| 9.1 | 2.02 | 1.95 | 1.70 | 0.04 | 2.74 | 2.59 | 2.31 | -0.12 | 1.590 | 0.800 | 73.80 | 13.4 |
| 9.2 | 1.43 | 1.48 | 1.63 | 0.23 | 2.58 | 2.59 | 2.19 | -0.04 | 1.483 | 0.828 | 77.21 | 13.5 |
| 9.3 | 1.35 | 1.15 | 1.61 | 0.13 | 2.06 | 2.08 | 2.12 | 0.21 | 1.390 | 0.750 | 70.71 | 11.4 |
| 9.4 | 1.34 | 1.27 | 1.40 | -0.07 | 1.93 | 1.63 | 2.04 | 0.17 | 1.347 | 0.692 | 65.91 | 10.0 |
| 9.5 | 1.24 | 1.46 | 1.21 | -0.12 | 1.54 | 1.38 | 1.64 | 0.06 | 1.287 | 0.592 | 56.97 | 7.8 |
| 9.6 | 1.36 | 1.58 | 1.38 | -0.07 | 1.11 | 1.21 | 1.09 | -0.02 | 1.280 | 0.445 | 43.31 | 5.1 |
| 9.7 | 1.77 | 1.79 | 1.88 | -0.05 | 0.71 | 0.94 | 0.87 | -0.02 | 1.380 | 0.304 | 29.89 | 4.1 |
| 9.8 | 2.28 | 2.11 | 2.18 | -0.03 | 0.66 | 0.83 | 0.94 | -0.06 | 1.504 | 0.269 | 26.70 | 5.2 |
| 9.9 | 2.65 | 2.42 | 2.35 | 0.04 | 0.74 | 0.77 | 0.90 | -0.04 | 1.593 | 0.252 | 25.33 | 6.1 |
| 10.0 | 2.96 | 2.74 | 2.67 | 0.05 | 0.88 | 0.83 | 0.81 | 0.00 | 1.689 | 0.249 | 25.28 | 7.4 |
| 10.1 | 3.22 | 3.01 | 3.06 | 0.06 | 1.02 | 0.85 | 0.94 | 0.06 | 1.779 | 0.264 | 26.99 | 8.7 |
| 10.2 | 3.55 | 3.45 | 3.32 | 0.00 | 1.24 | 0.95 | 1.17 | 0.09 | 1.879 | 0.298 | 30.76 | 10.3 |
| 10.3 | 3.78 | 3.90 | 3.53 | -0.01 | 1.54 | 1.26 | 1.37 | 0.07 | 1.966 | 0.354 | 36.94 | 11.9 |
| 10.4 | 4.12 | 4.36 | 3.87 | -0.04 | 1.88 | 1.95 | 1.67 | 0.12 | 2.077 | 0.441 | 46.49 | 14.0 |
| 10.5 | 4.38 | 4.06 | 4.05 | -0.10 | 2.71 | 3.00 | 2.29 | 0.10 | 2.134 | 0.624 | 66.45 | 16.4 |
| 10.6 | 3.85 | 3.23 | 3.85 | -0.18 | 3.60 | 3.15 | 2.92 | 0.09 | 2.062 | 0.781 | 83.94 | 17.5 |
| 10.7 | 3.14 | 3.15 | 3.41 | -0.24 | 3.86 | 2.97 | 3.39 | -0.04 | 1.992 | 0.856 | 92.83 | 17.7 |
| 10.8 | 2.42 | 3.06 | 2.72 | -0.19 | 3.85 | 3.22 | 3.54 | -0.16 | 1.898 | 0.933 | 102.09 | 18.2 |
| 10.9 | 2.10 | 2.78 | 2.31 | -0.07 | 3.45 | 3.48 | 3.23 | -0.25 | 1.809 | 0.936 | 103.44 | 17.5 |
| 11.0 | 1.96 | 2.25 | 2.11 | 0.10 | 3.40 | 3.44 | 3.03 | -0.17 | 1.734 | 0.948 | 105.72 | 17.2 |
| 11.1 | 1.64 | 2.19 | 2.09 | 0.06 | 3.14 | 3.22 | 2.66 | -0.06 | 1.668 | 0.901 | 101.33 | 15.9 |
| 11.2 | 1.70 | 1.87 | 2.38 | 0.07 | 2.83 | 3.33 | 2.62 | -0.07 | 1.661 | 0.881 | 100.05 | 15.6 |
| 11.3 | 1.66 | 1.59 | 2.32 | 0.07 | 2.77 | 2.85 | 2.80 | -0.02 | 1.616 | 0.869 | 99.56 | 15.1 |
| 11.4 | 1.64 | 1.83 | 2.28 | 0.03 | 2.50 | 2.58 | 2.71 | 0.00 | 1.604 | 0.810 | 93.61 | 13.8 |
| 11.5 | 1.85 | 1.92 | 2.36 | 0.03 | 2.33 | 2.61 | 2.86 | -0.05 | 1.636 | 0.794 | 92.59 | 13.7 |
| 11.6 | 2.08 | 1.93 | 2.13 | 0.09 | 2.36 | 2.52 | 2.93 | 0.01 | 1.638 | 0.795 | 93.48 | 13.7 |
| 11.7 | 2.17 | 2.06 | 2.03 | 0.00 | 2.47 | 2.46 | 2.76 | 0.04 | 1.641 | 0.781 | 92.63 | 13.5 |
| 11.8 | 2.23 | 2.25 | 2.17 | 0.02 | 2.53 | 2.42 | 2.67 | -0.01 | 1.671 | 0.760 | 90.88 | 13.3 |
| 11.9 | 2.34 | 2.47 | 2.22 | 0.02 | 2.63 | 2.68 | 2.71 | 0.03 | 1.717 | 0.779 | 93.90 | 14.0 |
| 12.0 | 2.37 | 2.36 | 2.38 | -0.04 | 2.85 | 2.90 | 2.78 | 0.03 | 1.742 | 0.816 | 99.20 | 14.9 |
| 12.1 | 2.29 | 2.35 | 2.36 | -0.05 | 2.99 | 3.03 | 3.08 | -0.06 | 1.755 | 0.864 | 105.92 | 15.8 |
| 12.2 | 2.27 | 2.18 | 2.14 | 0.05 | 3.19 | 3.19 | 3.15 | -0.09 | 1.741 | 0.913 | 112.86 | 16.6 |
| 12.3 | 1.97 | 2.06 | 2.10 | 0.11 | 3.38 | 3.21 | 3.11 | -0.02 | 1.713 | 0.944 | 117.71 | 17.0 |
| 12.4 | 1.73 | 1.92 | 2.07 | 0.07 | 3.21 | 3.24 | 3.20 | 0.08 | 1.680 | 0.958 | 120.36 | 17.1 |
| 12.5 | 1.80 | 1.92 | 2.00 | 0.00 | 3.13 | 3.09 | 3.20 | 0.05 | 1.670 | 0.940 | 119.13 | 16.6 |
| 12.6 | 1.76 | 2.09 | 2.00 | 0.05 | 3.21 | 3.28 | 3.24 | 0.04 | 1.693 | 0.958 | 122.38 | 17.1 |
| 12.7 | 1.73 | 1.91 | 2.08 | 0.00 | 3.17 | 3.58 | 3.37 | 0.12 | 1.700 | 0.992 | 127.65 | 17.8 |
| 12.8 | 1.84 | 1.55 | 1.90 | -0.09 | 3.27 | 3.53 | 3.65 | 0.10 | 1.685 | 1.035 | 134.28 | 18.6 |
| 12.9 | 1.75 | 1.63 | 1.66 | -0.17 | 3.60 | 3.36 | 3.71 | 0.05 | 1.675 | 1.062 | 138.88 | 19.1 |
| 13.0 | 1.35 | 1.63 | 1.46 | -0.18 | 3.68 | 3.56 | 3.73 | -0.09 | 1.647 | 1.110 | 146.20 | 20.1 |
| 13.1 | 1.18 | 1.53 | 1.26 | -0.11 | 3.54 | 3.66 | 3.68 | -0.19 | 1.610 | 1.127 | 149.61 | 20.3 |
| 13.2 | 1.01 | 1.33 | 1.12 | 0.04 | 3.47 | 3.87 | 3.60 | -0.20 | 1.577 | 1.155 | 154.59 | 20.9 |
| 13.3 | 0.99 | 0.97 | 1.04 | 0.10 | 3.26 | 3.85 | 3.46 | -0.12 | 1.527 | 1.154 | 155.58 | 20.8 |
| 13.4 | 1.09 | 0.79 | 1.12 | 0.09 | 3.25 | 3.67 | 3.40 | -0.07 | 1.513 | 1.137 | 154.37 | 20.5 |
| 13.5 | 1.08 | 0.71 | 1.10 | 0.09 | 3.33 | 3.59 | 3.55 | -0.08 | 1.514 | 1.153 | 157.72 | 20.9 |
| 13.6 | 1.05 | 0.62 | 0.96 | 0.15 | 3.40 | 3.50 | 3.63 | -0.06 | 1.500 | 1.170 | 161.33 | 21.3 |
| 13.7 | 0.95 | 0.50 | 0.75 | 0.15 | 3.58 | 3.43 | 3.69 | 0.03 | 1.479 | 1.206 | 167.50 | 22.2 |
| 13.8 | 0.69 | 0.55 | 0.59 | 0.12 | 3.59 | 3.25 | 3.60 | 0.04 | 1.439 | 1.209 | 169.16 | 22.3 |
| 13.9 | 0.54 | 0.61 | 0.38 | 0.14 | 3.60 | 3.43 | 3.61 | 0.10 | 1.431 | 1.239 | 174.55 | 23.1 |
| 14.0 | 0.23 | 0.33 | 0.18 | 0.03 | 3.50 | 3.49 | 3.33 | 0.12 | 1.359 | 1.265 | 179.46 | 24.1 |
| 14.1 | 0.22 | 0.20 | 0.32 | 0.06 | 3.23 | 3.34 | 3.17 | 0.07 | 1.324 | 1.227 | 175.30 | 23.3 |
| 14.5 | -0.18 | -0.29 | 0.15 | 0.03 | 3.03 | 3.11 | 3.08 | 0.09 | 1.219 | 1.261 | 185.39 | 25.2 |
| 15.0 | -0.17 | -0.34 | -0.30 | -0.11 | 2.75 | 2.68 | 2.89 | 0.01 | 1.122 | 1.236 | 187.84 | 25.6 |
| 15.5 | -0.51 | -0.33 | -0.56 | -0.05 | 2.49 | 2.22 | 2.51 | -0.08 | 0.997 | 1.208 | 189.70 | 26.7 |
| 16.0 | -0.62 | -0.61 | -0.62 | -0.07 | 1.98 | 2.19 | 2.09 | -0.06 | 0.883 | 1.181 | 191.56 | 28.6 |
| 16.5 | -0.37 | -0.67 | -0.62 | -0.06 | 1.61 | 1.61 | 1.71 | -0.01 | 0.767 | 1.070 | 178.95 | 28.1 |
| 17.0 | -0.40 | -0.35 | -0.49 | 0.00 | 1.49 | 1.50 | 1.34 | 0.00 | 0.738 | 0.979 | 168.66 | 25.9 |
| 17.5 | -0.38 | -0.39 | -0.38 | 0.03 | 1.27 | 1.33 | 1.24 | 0.05 | 0.689 | 0.928 | 164.60 | 25.8 |
| 18.0 | -0.31 | -0.41 | -0.31 | -0.07 | 1.15 | 1.22 | 1.04 | 0.02 | 0.650 | 0.874 | 159.45 | 25.4 |
| 18.5 | -0.40 | -0.38 | -0.23 | 0.00 | 1.13 | 1.12 | 1.03 | 0.00 | 0.635 | 0.858 | 160.95 | 25.5 |
| 19.0 | -0.28 | -0.31 | -0.15 | 0.02 | 0.91 | 0.89 | 0.99 | 0.00 | 0.598 | 0.776 | 149.35 | 24.4 |
| 19.5 | -0.25 | -0.23 | -0.18 | 0.02 | 0.79 | 0.79 | 0.94 | 0.00 | 0.569 | 0.738 | 145.94 | 24.5 |
| 20.0 | -0.18 | -0.17 | -0.21 | -0.01 | 0.77 | 0.74 | 0.81 | 0.02 | 0.552 | 0.699 | 141.64 | 23.8 |
| 20.5 | -0.15 | -0.13 | -0.21 | -0.02 | 0.62 | 0.64 | 0.63 | -0.01 | 0.494 | 0.639 | 132.68 | 25.1 |
| 21.0 | -0.15 | -0.12 | -0.14 | 0.01 | 0.52 | 0.56 | 0.57 | 0.00 | 0.463 | 0.593 | 126.31 | 25.7 |
| 21.5 | -0.04 | -0.04 | -0.07 | -0.01 | 0.53 | 0.50 | 0.47 | 0.00 | 0.474 | 0.526 | 114.62 | 22.6 |
| 22.0 | -0.02 | 0.01 | -0.02 | 0.00 | 0.44 | 0.43 | 0.44 | 0.00 | 0.462 | 0.474 | 105.62 | 21.7 |
| 22.5 | 0.02 | 0.03 | 0.02 | -0.01 | 0.38 | 0.39 | 0.38 | 0.00 | 0.452 | 0.427 | 97.40 | 21.1 |
| 23.0 | 0.08 | 0.09 | 0.08 | 0.01 | 0.29 | 0.32 | 0.31 | 0.01 | 0.448 | 0.343 | 79.86 | 19.1 |
| 23.5 | 0.17 | 0.13 | 0.14 | 0.00 | 0.26 | 0.28 | 0.27 | 0.01 | 0.478 | 0.284 | 67.65 | 15.6 |
| 24.0 | 0.16 | 0.16 | 0.17 | 0.00 | 0.26 | 0.26 | 0.23 | -0.01 | 0.480 | 0.262 | 63.70 | 15.0 |
| 24.5 | 0.21 | 0.21 | 0.21 | 0.00 | 0.22 | 0.22 | 0.22 | 0.00 | 0.509 | 0.215 | 53.42 | 12.4 |
| 25.0 | 0.26 | 0.26 | 0.27 | 0.00 | 0.19 | 0.20 | 0.20 | 0.00 | 0.543 | 0.180 | 45.72 | 10.0 |

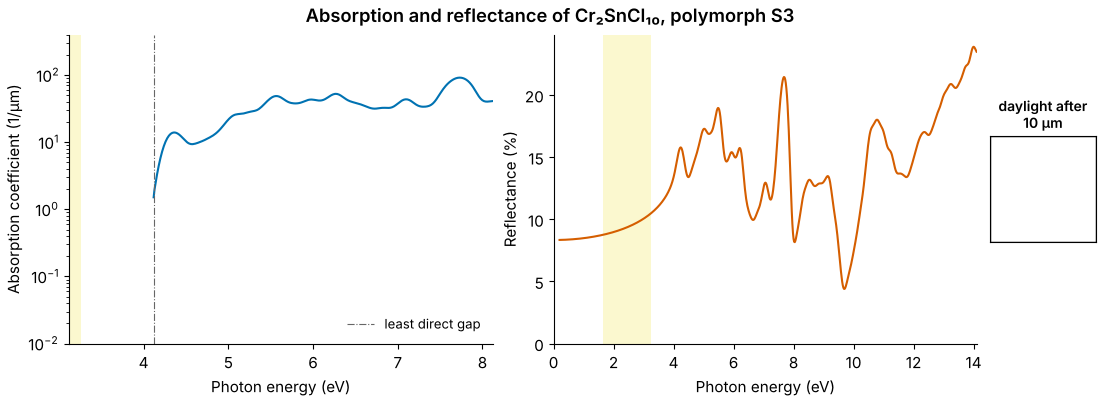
The absorption coefficient of the mean permittivity (left), and the reflectance face on as a mean over polarisations, smoothed by 0.05 eV (middle), moved up by 0.80 eV to HSE06's gap. Yellow marks the visible range. The square is the colour of daylight after 10 µm of the crystal, with no loss to reflection.

Daylight that has passed 10 µm of the crystal has the CIELAB coordinates L* 100, a* 0, b* 0, which is colourless. With no shift it has L* 100, a* 0, b* 0, which is colourless. Daylight and the eye are the CIE's standards, D65 and the observer of 1931. Excitons, which are left out, absorb below the gap, and so could colour it.

These are the most prominent peaks of the mean ε₂ between bands below 14 eV, after smoothing by 0.1 eV. The shares are those of the transitions within 0.25 eV of each, by the shells on which they start and end.

| Energy (eV) | ε₂ | Largest shares |
| --- | --- | --- |
| 4.38 | 1.16 | Cl p → Cr d 51%, Cr d → Cr d 26% and Cl p → Cl p 13% |
| 5.54 | 3.26 | Cl p → Cr d 55%, Cl p → Cl p 15% and Cr d → Cr d 14% |
| 7.66 | 3.86 | Cl p → Cr d 31%, Cl p → Cl p 21% and Cl p → Sn s 13% |
| 9.06 | 2.48 | Cl p → Sn p 35%, Cl p → Cr d 18% and Cl p → Cl p 17% |
| 10.80 | 3.43 | Cl p → Cl p 21%, Cl p → Sn p 20% and Cl p → Cl s 13% |
| 13.08 | 3.63 | Cl p → Cl p 26%, Cl p → Cr d 10% and Cl p → Cl s 9% |

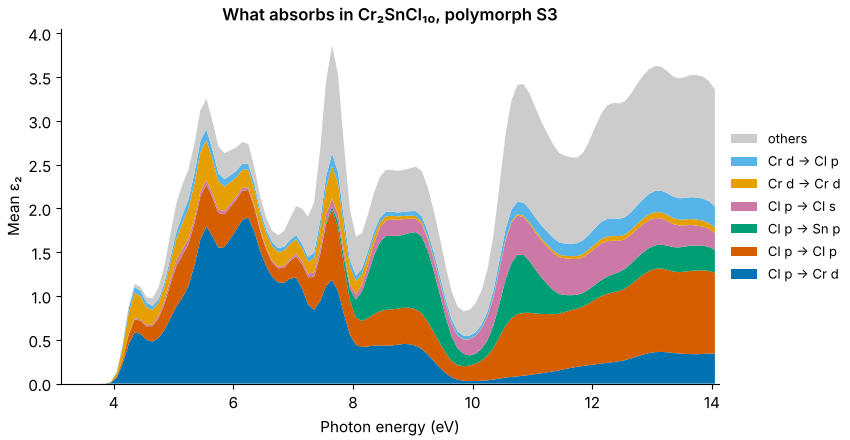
The mean ε₂, moved up by 0.80 eV to HSE06's gap, smoothed by 0.1 eV and split by the shells on which its transitions start and end. The shares are those at the coarser mesh's points, by the states' weights in the atoms' spheres.

#### Energy loss and films

A fast electron loses energy in proportion to −Im(1/ε), which peaks at a plasmon, where ε₁ passes through zero. A peak at which ε₁ stays far from zero comes from transitions between bands, and the main plasmon can lie above the range shown. Local fields, which are left out, move such peaks, and transitions above 30 eV count here only by their static part.

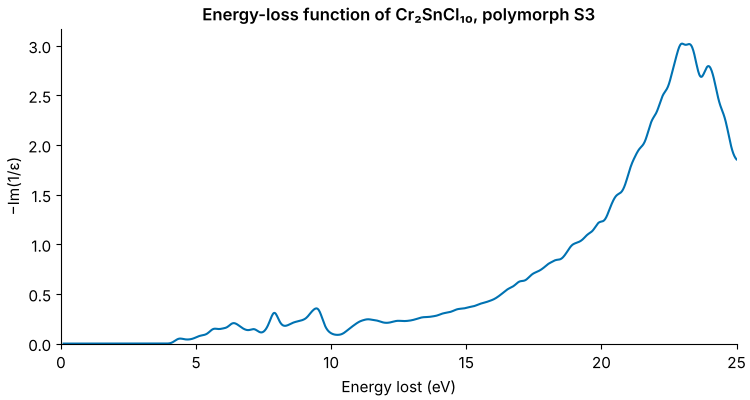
The loss function of the mean permittivity, as fast electrons would see it at small angles, moved up by 0.80 eV to HSE06's gap, smoothed by 0.1 eV.

| Peak (eV) | −Im(1/ε) | ε₁ there | ε₂ there |
| --- | --- | --- | --- |
| 22.98 | 3.02 | 0.08 | 0.31 |

A free-standing film of thickness d passes the share |(1 − r²) e^(iδ) / (1 − r² e^(2iδ))|² of the light, with r = (√ε − 1)/(√ε + 1) and δ = 2π √ε d/λ. The table gives it in %, for the mean permittivity.

| Wavelength (nm) | 50 nm | 200 nm | 1000 nm |
| --- | --- | --- | --- |
| 193 | 11.7 | 0.0 | 0.0 |
| 248 | 26.9 | 0.9 | 0.0 |
| 355 | 65.1 | 78.4 | 79.2 |
| 405 | 66.7 | 96.3 | 67.2 |
| 486 | 71.1 | 69.0 | 83.3 |
| 589 | 76.5 | 80.8 | 76.4 |
| 656 | 79.5 | 93.8 | 74.0 |
| 1064 | 90.3 | 77.9 | 72.0 |
| 1550 | 95.0 | 71.5 | 76.1 |
| 2500 | 98.0 | 80.1 | 72.0 |

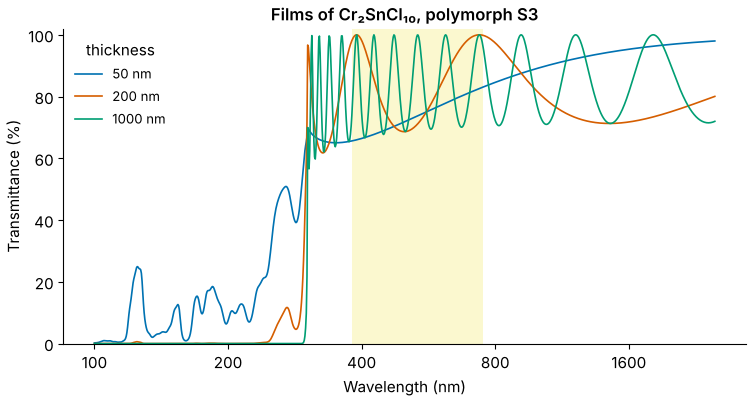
The transmittance of free-standing films of fine grains, with their interference fringes, moved up by 0.80 eV to HSE06's gap. Yellow marks the visible range.

#### Refractive index

Under the gap the principal indices are the roots of the tensor's eigenvalues, and the birefringence is the greatest less the least. The lattice's part, which lowers the index in the infrared, is left out.

| Wavelength (nm) | Least | Middle | Greatest | Mean | Birefringence |
| --- | --- | --- | --- | --- | --- |
| 355 | 1.949 | 2.018 | 2.018 | 1.995 | 0.069 |
| 405 | 1.897 | 1.953 | 1.953 | 1.934 | 0.056 |
| 486 | 1.856 | 1.904 | 1.904 | 1.888 | 0.048 |
| 589 | 1.832 | 1.875 | 1.875 | 1.860 | 0.043 |
| 656 | 1.822 | 1.864 | 1.864 | 1.850 | 0.042 |
| 1064 | 1.800 | 1.838 | 1.838 | 1.825 | 0.038 |
| 1550 | 1.793 | 1.830 | 1.830 | 1.818 | 0.037 |
| 2500 | 1.789 | 1.826 | 1.826 | 1.814 | 0.037 |
| 5000 | 1.788 | 1.824 | 1.824 | 1.812 | 0.036 |

The Abbe number is (n₅₈₉ − 1)/(n₄₈₆ − n₆₅₆) = 0.8605/0.03829 = 22. Infrared phonons and excitons, which are missing, would both lower it.

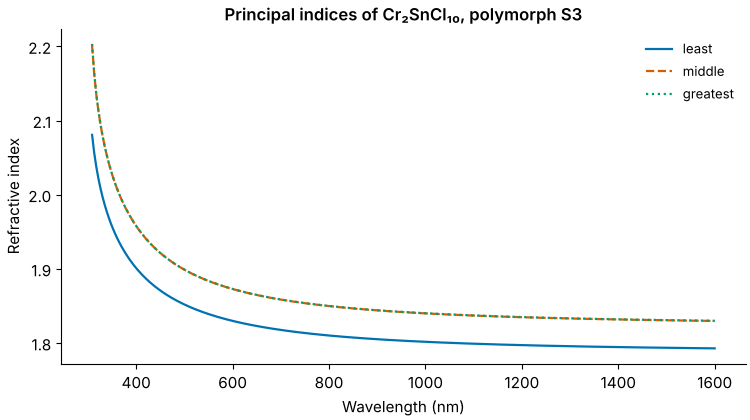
The three principal refractive indices where the crystal doesn't absorb by direct transitions, moved up by 0.80 eV to HSE06's gap. The lattice's part is left out.

Up to 3.09 eV the mean permittivity fits Sellmeier's form n² = 2.1317 + 1.1503 λ²/(λ² − 0.04686), with λ in µm, and misses by 3.8e-04 as a root mean square. From it come the group index, n − λ dn/dλ, and the dispersion of the group velocity, λ³/(2πc²) d²n/dλ². The lattice's part, which turns the dispersion negative in the infrared, is left out.

| Wavelength (nm) | Index | Group index | Dispersion (fs²/mm) |
| --- | --- | --- | --- |
| 405 | 1.934 | 2.267 | 1057 |
| 486 | 1.889 | 2.077 | 630 |
| 589 | 1.861 | 1.972 | 415 |
| 656 | 1.850 | 1.935 | 341 |
| 1064 | 1.825 | 1.854 | 169 |
| 1550 | 1.818 | 1.831 | 108 |
| 2500 | 1.814 | 1.819 | 65 |

#### Error bars

Each value was found again from the coarser mesh's spectrum, and with the gap raised by its own error bar. Its error bar is the root of the sum of the two changes' squares. That covers the sampling of the Brillouin zone alone. The last column has each value with r²SCAN+rVV10+U's own gap, and so shows how much it hangs on the functional. Neither covers excitons, local fields or the lattice's motion.

|  | Finer mesh | Coarser mesh | Gap raised by its error bar | ± | With no shift |
| --- | --- | --- | --- | --- | --- |
| Mean electronic permittivity after the shift | 3.282 | 3.306 | 3.279 | 0.025 | 3.517 |
| Least principal permittivity | 3.194 | 3.211 | 3.192 | 0.017 | 3.412 |
| Greatest principal permittivity | 3.326 | 3.358 | 3.323 | 0.032 | 3.569 |
| Mean index at 589 nm | 1.8605 | 1.8681 | 1.8595 | 0.0077 | 1.9517 |
| Birefringence at 589 nm without local fields | 0.0434 | 0.0478 | 0.0433 | 0.0044 | 0.0549 |
| Abbe number | 22.5 | 22.3 | 22.6 | 0.2 | 14.1 |
| Energy at which absorption first reaches 1 per µm (eV) | 4.118 | 4.118 | 4.130 | 0.011 | 3.318 |
| Absorption 0.5 eV above the least direct gap (1/µm) | 9.59 | 5.52 | 9.62 | 4.07 | 7.85 |
| Absorption 1 eV above the least direct gap (1/µm) | 26.26 | 31.87 | 26.30 | 5.61 | 21.98 |
| Reflectance at 589 nm (%) | 9.05 | 9.16 | 9.03 | 0.11 | 10.40 |

The error bar of HSE06's gaps is the 0.0101 eV between its two meshes, and covers the mesh alone.

#### Limits

The shift rests on HSE06. Another hybrid can give another gap, which the error bars don't cover.

Local fields differ between the axes, so they can change the birefringence by far more than its error bar here. A self-consistent response to a field includes them, and this spectrum doesn't.

Gaussians at a few k-points give the absorption just above the edge as separate bumps, and what they spill under the least direct gap is cut from ε₂ but kept in ε₁. So the onset and any thin film's efficiency are rough.

Transitions within an open shell (d–d or f–f), which are weak but can set a crystal's colour, aren't described by independent electrons. Nor are the multiplets and the pull of a hole left in such a shell, so an edge that starts on one is rough.



Further known sources of error: the limited number of empty bands.

## Carrier masses of Cr2SnCl10 (S3)

The bands are VASP's, in r²SCAN, with a Hubbard U where the polymorph has one.

The values are those of state S3, which stands for the polymorph.

### The bands

The cell, in Å, is the one relaxed in r²SCAN+rVV10, with 52 atoms. Tensors below are in its Cartesian frame, directions in square brackets are the nearest short multiples of its vectors, within 8°, and k-points are fractions of its reciprocal vectors.

```
   10.2540    -0.0006    -0.0050
   -0.0009    11.9033     0.0042
   -5.1254    -3.0415    11.8069
```

The density was found in r²SCAN+U without spin–orbit coupling, in VASP, with plane waves to 500 eV on a 3×3×3 mesh. rVV10, which serves the forces, is left out. U − J is 2.3 eV on Cr d, as fixed by matching HSE06's moment in this compound. The moments were started parallel, as in the lowest of the calculated orders, and the cell ended with 24.0 μB. That state is kept at every temperature. That parts the two spins' edges by 280 meV for holes and 377 meV for electrons. Once heat disorders the moments both spins would count alike, which can double a band's effective density of states and add up to (k/e) ln 2 to the size of its Seebeck coefficient.

VASP printed these iterations, with the energy, its change and the residuals:

```
       N       E                     dE             d eps       ncg     rms          rms(c)
DAV:   1     0.733659746187E+04    0.73366E+04   -0.16406E+05 28080   0.491E+03
DAV:   2     0.200901498352E+04   -0.53276E+04   -0.48230E+04 31380   0.165E+03
DAV:   3    -0.689828683079E+02   -0.20780E+04   -0.19492E+04 31920   0.680E+02
DAV:   4    -0.576734585940E+03   -0.50775E+03   -0.49092E+03 31320   0.457E+02
DAV:   5    -0.672259920720E+03   -0.95525E+02   -0.92613E+02 31830   0.225E+02
DAV:   6    -0.690741579353E+03   -0.18482E+02   -0.17956E+02 31920   0.108E+02    0.693E+01
DAV:   7    -0.522563594538E+03    0.16818E+03   -0.25452E+02 29940   0.112E+02    0.342E+01
DAV:   8    -0.532225964332E+03   -0.96624E+01   -0.38958E+01 31890   0.455E+01    0.290E+01
DAV:   9    -0.535108995877E+03   -0.28830E+01   -0.92438E+00 31920   0.303E+01    0.170E+01
DAV:  10    -0.535483714170E+03   -0.37472E+00   -0.48464E+00 31725   0.172E+01    0.761E+00
DAV:  11    -0.536119474806E+03   -0.63576E+00   -0.10792E+00 31200   0.963E+00    0.302E+00
DAV:  12    -0.536077845057E+03    0.41630E-01   -0.23434E-01 31635   0.580E+00    0.153E+00
DAV:  13    -0.536060244049E+03    0.17601E-01   -0.97635E-02 31035   0.216E+00    0.100E+00
DAV:  14    -0.536055080099E+03    0.51640E-02   -0.28424E-02 30165   0.180E+00    0.415E-01
DAV:  15    -0.536049838151E+03    0.52419E-02   -0.60796E-03 31725   0.902E-01    0.255E-01
DAV:  16    -0.536047589810E+03    0.22483E-02   -0.12064E-03 18735   0.400E-01    0.172E-01
DAV:  17    -0.536044602915E+03    0.29869E-02   -0.46124E-03 24960   0.425E-01    0.131E-01
DAV:  18    -0.536043637149E+03    0.96577E-03   -0.52190E-03 25155   0.333E-01    0.912E-02
DAV:  19    -0.536043233219E+03    0.40393E-03   -0.11600E-03 20445   0.318E-01    0.669E-02
DAV:  20    -0.536043229287E+03    0.39318E-05   -0.12636E-03 18705   0.234E-01    0.373E-02
DAV:  21    -0.536043290824E+03   -0.61537E-04   -0.88304E-04 18240   0.154E-01    0.375E-02
DAV:  22    -0.536043287037E+03    0.37865E-05   -0.10889E-04 12525   0.103E-01    0.312E-02
DAV:  23    -0.536043275051E+03    0.11986E-04   -0.47832E-05 11250   0.735E-02    0.226E-02
DAV:  24    -0.536043291893E+03   -0.16842E-04   -0.33248E-05 10800   0.829E-02    0.101E-02
DAV:  25    -0.536043296009E+03   -0.41158E-05   -0.28629E-05 10500   0.595E-02
   1 F= -.53604330E+03 E0= -.53604330E+03  d E =-.891635E-13  mag=    23.9998
```

Transport needs the bands' slopes within a few kT of each edge, which a uniform mesh smooths over where a valley is narrow. So the levels were found on a 6×4×4 mesh. No band bends sharply enough near an edge to need a finer spacing there. The mesh has 52 distinct k-points. 101 valence and 34 conduction levels come within 1.2 eV of the edges, and BoltzTraP2 fitted each by a Fourier series that reaches 104 Å in real space. The density, the levels and the fit took 8101 s on 60 CPUs (AMD EPYC).

These are the levels in eV that VASP returned at those k-points, beginning with the nearest to either edge. V1 is the highest valence level and C1 the lowest conduction level.

| k | V3 | V2 | V1 | C1 | C2 | C3 |
| --- | --- | --- | --- | --- | --- | --- |
| (0.5, 0, 0) | −0.3478 | −0.3228 | −0.3119 | 3.0358 | 3.0401 | 3.0477 |
| (0.5, 0, 0.5) | −0.3478 | −0.3226 | −0.3121 | 3.0358 | 3.0403 | 3.0477 |
| (0, 0.25, −0.25) | −0.3580 | −0.3396 | −0.3265 | 2.9929 | 3.0506 | 3.0692 |
| (0.5, 0, 0.25) | −0.3481 | −0.3192 | −0.3150 | 3.0322 | 3.0475 | 3.0497 |
| (0.333, 0, 0) | −0.3344 | −0.3225 | −0.3160 | 3.0326 | 3.0425 | 3.0473 |
| (0.333, 0, −0.25) | −0.3345 | −0.3204 | −0.3164 | 3.0313 | 3.0431 | 3.0491 |
| (0.5, 0.25, 0) | −0.3475 | −0.3253 | −0.3166 | 3.0029 | 3.0139 | 3.0333 |
| (0.5, 0.25, 0.5) | −0.3474 | −0.3249 | −0.3168 | 3.0029 | 3.0139 | 3.0333 |
| (0.5, 0.5, 0.25) | −0.3450 | −0.3289 | −0.3285 | 2.9977 | 2.9978 | 3.0164 |
| (0.5, 0.5, 0.5) | −0.3449 | −0.3314 | −0.3260 | 2.9977 | 3.0017 | 3.0141 |
| (0.333, 0.25, 0) | −0.3405 | −0.3342 | −0.3172 | 3.0063 | 3.0310 | 3.0400 |
| (0.5, 0.5, 0) | −0.3443 | −0.3319 | −0.3256 | 2.9979 | 3.0016 | 3.0143 |
| (0.333, −0.25, −0.25) | −0.3411 | −0.3318 | −0.3175 | 3.0041 | 3.0348 | 3.0401 |
| (0.333, 0, 0.5) | −0.3339 | −0.3248 | −0.3181 | 3.0368 | 3.0393 | 3.0466 |
| (0.5, 0.25, −0.25) | −0.3476 | −0.3226 | −0.3190 | 2.9994 | 3.0181 | 3.0336 |
| (0.5, 0.25, 0.25) | −0.3474 | −0.3224 | −0.3192 | 2.9995 | 3.0181 | 3.0337 |
| (0.333, 0.25, −0.25) | −0.3402 | −0.3276 | −0.3190 | 3.0038 | 3.0372 | 3.0436 |
| (0.333, −0.25, 0.5) | −0.3398 | −0.3349 | −0.3193 | 3.0127 | 3.0249 | 3.0425 |
| (0, 0.25, 0.5) | −0.3644 | −0.3405 | −0.3307 | 2.9999 | 3.0537 | 3.0645 |
| (0.333, 0, 0.25) | −0.3338 | −0.3246 | −0.3199 | 3.0380 | 3.0386 | 3.0470 |
| (0.333, 0.25, 0.25) | −0.3393 | −0.3336 | −0.3204 | 3.0143 | 3.0238 | 3.0440 |
| (0.333, −0.25, 0) | −0.3398 | −0.3263 | −0.3205 | 3.0058 | 3.0338 | 3.0452 |
| (0.333, 0.25, 0.5) | −0.3387 | −0.3274 | −0.3219 | 3.0113 | 3.0255 | 3.0458 |
| (0.167, 0, 0) | −0.3304 | −0.3248 | −0.3220 | 3.0258 | 3.0336 | 3.0460 |
| (0.333, −0.25, 0.25) | −0.3391 | −0.3289 | −0.3222 | 3.0133 | 3.0237 | 3.0456 |
| (0.167, 0, −0.25) | −0.3313 | −0.3262 | −0.3228 | 3.0236 | 3.0379 | 3.0458 |
| (0.167, 0.25, −0.25) | −0.3427 | −0.3370 | −0.3234 | 3.0069 | 3.0337 | 3.0629 |
| (0.167, −0.25, 0) | −0.3436 | −0.3367 | −0.3234 | 3.0106 | 3.0325 | 3.0610 |
| (0, 0, 0) | −0.3314 | −0.3292 | −0.3237 | 3.0230 | 3.0239 | 3.0487 |
| (0, 0.25, 0) | −0.3571 | −0.3386 | −0.3285 | 3.0048 | 3.0465 | 3.0625 |
| (0.167, 0.25, 0) | −0.3480 | −0.3367 | −0.3245 | 3.0196 | 3.0314 | 3.0547 |
| (0.333, 0.5, −0.25) | −0.3488 | −0.3329 | −0.3308 | 3.0051 | 3.0080 | 3.0333 |
| (0.167, −0.25, 0.25) | −0.3448 | −0.3376 | −0.3250 | 3.0052 | 3.0360 | 3.0641 |
| (0, 0, 0.25) | −0.3359 | −0.3346 | −0.3247 | 3.0156 | 3.0364 | 3.0504 |
| (0.333, 0.5, 0) | −0.3480 | −0.3343 | −0.3298 | 3.0060 | 3.0111 | 3.0308 |
| (0.167, 0, 0.25) | −0.3333 | −0.3299 | −0.3255 | 3.0224 | 3.0414 | 3.0473 |
| (0.167, −0.25, −0.25) | −0.3497 | −0.3374 | −0.3257 | 3.0222 | 3.0320 | 3.0515 |
| (0.167, 0.25, 0.5) | −0.3474 | −0.3376 | −0.3260 | 3.0074 | 3.0371 | 3.0613 |
| (0.167, 0, 0.5) | −0.3334 | −0.3317 | −0.3266 | 3.0228 | 3.0403 | 3.0486 |
| (0.167, 0.25, 0.25) | −0.3518 | −0.3379 | −0.3274 | 3.0194 | 3.0369 | 3.0492 |
| (0.167, −0.25, 0.5) | −0.3509 | −0.3380 | −0.3276 | 3.0154 | 3.0382 | 3.0521 |
| (0, 0, 0.5) | −0.3402 | −0.3376 | −0.3277 | 3.0155 | 3.0374 | 3.0534 |
| (0.333, 0.5, 0.5) | −0.3480 | −0.3344 | −0.3306 | 3.0100 | 3.0153 | 3.0288 |
| (0, 0.25, 0.25) | −0.3634 | −0.3398 | −0.3328 | 3.0117 | 3.0505 | 3.0561 |
| (0.333, 0.5, 0.25) | −0.3482 | −0.3341 | −0.3314 | 3.0123 | 3.0151 | 3.0294 |
| (0.167, 0.5, −0.25) | −0.3573 | −0.3417 | −0.3402 | 3.0307 | 3.0396 | 3.0488 |
| (0.167, 0.5, 0) | −0.3578 | −0.3414 | −0.3405 | 3.0321 | 3.0365 | 3.0505 |
| (0.167, 0.5, 0.25) | −0.3570 | −0.3418 | −0.3406 | 3.0300 | 3.0403 | 3.0461 |
| (0.167, 0.5, 0.5) | −0.3579 | −0.3418 | −0.3408 | 3.0311 | 3.0372 | 3.0459 |
| (0, 0.5, 0.25) | −0.3677 | −0.3490 | −0.3451 | 3.0257 | 3.0364 | 3.0630 |
| (0, 0.5, 0.5) | −0.3711 | −0.3464 | −0.3462 | 3.0261 | 3.0265 | 3.0679 |
| (0, 0.5, 0) | −0.3699 | −0.3476 | −0.3474 | 3.0363 | 3.0364 | 3.0610 |

BoltzTraP2 returned −0.3119 eV for the valence band's top and 2.9924 eV for the conduction band's bottom. Their difference is a gap of 3.304 eV, against 2.617 eV in the run that relaxed the cell, which had rVV10 and other settings, and no Hubbard term. The gap is left as it is, with no hybrid's correction.

A series can swing between its points, so 40 further k-points beside the edges were calculated and kept out of the fit:

| k | V1 calculated | V1 fitted | C1 calculated | C1 fitted |
| --- | --- | --- | --- | --- |
| (−0.007, 0.257, −0.268) | −0.3270 | −0.3271 | 2.9928 | 2.9930 |
| (0.019, 0.211, −0.263) | −0.3254 | −0.3245 | 2.9933 | 2.9933 |
| (−0.047, 0.226, −0.202) | −0.3254 | −0.3248 | 2.9942 | 2.9949 |
| (0.038, 0.148, −0.162) | −0.3237 | −0.3227 | 2.9996 | 3.0037 |
| (0.326, 0.007, −0.018) | −0.3161 | −0.3162 | 3.0322 | 3.0320 |
| (0.352, −0.039, −0.013) | −0.3161 | −0.3157 | 3.0303 | 3.0315 |
| (0.286, −0.024, 0.048) | −0.3192 | −0.3183 | 3.0297 | 3.0308 |
| (0.371, −0.102, 0.088) | −0.3172 | −0.3163 | 3.0252 | 3.0282 |
| (0.326, 0.007, −0.268) | −0.3167 | −0.3167 | 3.0314 | 3.0315 |
| (0.352, −0.039, −0.263) | −0.3150 | −0.3156 | 3.0293 | 3.0301 |
| (0.286, −0.024, −0.202) | −0.3179 | −0.3178 | 3.0309 | 3.0297 |
| (0.371, −0.102, −0.162) | −0.3157 | −0.3157 | 3.0195 | 3.0221 |
| (0.493, 0.007, −0.018) | −0.3119 | −0.3120 | 3.0355 | 3.0356 |
| (−0.481, −0.039, −0.013) | −0.3120 | −0.3120 | 3.0330 | 3.0343 |
| (0.453, −0.024, 0.048) | −0.3126 | −0.3127 | 3.0347 | 3.0355 |
| (−0.462, −0.102, 0.088) | −0.3127 | −0.3131 | 3.0206 | 3.0244 |
| (0.493, 0.007, 0.232) | −0.3150 | −0.3151 | 3.0324 | 3.0325 |
| (−0.481, −0.039, 0.237) | −0.3149 | −0.3148 | 3.0290 | 3.0301 |
| (0.453, −0.024, 0.298) | −0.3159 | −0.3158 | 3.0327 | 3.0339 |
| (−0.462, −0.102, 0.338) | −0.3149 | −0.3144 | 3.0202 | 3.0239 |
| (0.493, 0.007, 0.482) | −0.3122 | −0.3122 | 3.0356 | 3.0357 |
| (−0.481, −0.039, 0.487) | −0.3124 | −0.3124 | 3.0329 | 3.0344 |
| (0.453, −0.024, −0.452) | −0.3123 | −0.3125 | 3.0341 | 3.0349 |
| (−0.462, −0.102, −0.412) | −0.3144 | −0.3145 | 3.0231 | 3.0269 |
| (0.493, 0.257, −0.268) | −0.3193 | −0.3192 | 2.9984 | 2.9983 |
| (−0.481, 0.211, −0.263) | −0.3181 | −0.3178 | 3.0050 | 3.0059 |
| (0.453, 0.226, −0.202) | −0.3167 | −0.3173 | 3.0005 | 3.0012 |
| (−0.462, 0.148, −0.162) | −0.3157 | −0.3156 | 3.0157 | 3.0191 |
| (0.493, −0.493, −0.018) | −0.3257 | −0.3256 | 2.9976 | 2.9978 |
| (−0.481, 0.461, −0.013) | −0.3254 | −0.3254 | 2.9967 | 2.9977 |
| (0.453, 0.476, 0.048) | −0.3257 | −0.3258 | 2.9991 | 2.9987 |
| (−0.462, 0.398, 0.088) | −0.3250 | −0.3247 | 2.9925 | 2.9951 |
| (0.493, −0.493, 0.232) | −0.3281 | −0.3284 | 2.9978 | 2.9980 |
| (−0.481, 0.461, 0.237) | −0.3280 | −0.3280 | 2.9942 | 2.9965 |
| (0.453, 0.476, 0.298) | −0.3288 | −0.3287 | 2.9991 | 3.0001 |
| (−0.462, 0.398, 0.338) | −0.3236 | −0.3251 | 2.9937 | 2.9953 |
| (0.493, −0.493, 0.482) | −0.3260 | −0.3260 | 2.9977 | 2.9977 |
| (−0.481, 0.461, 0.487) | −0.3254 | −0.3257 | 2.9974 | 2.9975 |
| (0.453, 0.476, −0.452) | −0.3264 | −0.3263 | 2.9967 | 2.9979 |
| (−0.462, 0.398, −0.412) | −0.3242 | −0.3248 | 2.9957 | 2.9971 |

Over all the bands, weighted by how near each level is to its edge, the root mean square miss is 2.2 meV. The series doesn't overshoot the calculated edges.

### Valleys and band edges

A valley is a minimum of a band's distance from the gap. Minima with a barrier of under 15 meV between them count as one valley, which is placed at a point of symmetry if it holds one, and its depth is that of its lowest point. These lie within 0.3 eV of their edge. Copies are those that symmetry makes, less any that are joined in that way, and more copies or bands hold more carriers at the same energy. Each band here holds one electron to a cell, since the two spins are counted apart.

| Carriers | k | Depth (eV) | Copies | Bands |
| --- | --- | --- | --- | --- |
| holes | (0.5, 0, 0) | 0.000 | 1 | 1 |
| holes | (0.5, 0, 0.5) | 0.007 | 1 | 1 |
| holes | (0, 0, 0) | 0.018 | 1 | 1 |
| holes | (0.5, 0.5, 0.5) | 0.034 | 1 | 1 |
| holes | (0, 0.5, 0.5) | 0.095 | 1 | 2 |
| holes | (0, 0.5, 0.5) | 0.143 | 1 | 2 |
| holes | (0, 0, 0) | 0.227 | 1 | 1 |
| holes | (0, 0, 0) | 0.244 | 1 | 1 |
| holes | (0.292, 0.5, −0.194) | 0.248 | 2 | 1 |
| holes | (0, 0, 0) | 0.273 | 1 | 2 |
| electrons | (0, 0.222, −0.278) | 0.000 | 2 | 1 |
| electrons | (0.5, 0.5, 0.5) | 0.001 | 1 | 1 |
| electrons | (0.5, 0.5, 0) | 0.005 | 1 | 1 |
| electrons | (0.5, 0.5, 0.5) | 0.022 | 1 | 1 |
| electrons | (0.5, 0.5, 0) | 0.024 | 1 | 1 |
| electrons | (0.5, 0, 0) | 0.064 | 1 | 2 |
| electrons | (0.5, 0, 0.5) | 0.067 | 1 | 1 |
| electrons | (0.5, 0, 0) | 0.097 | 1 | 1 |
| electrons | (0, 0.5, 0.5) | 0.120 | 1 | 2 |
| electrons | (0.5, 0.5, 0.5) | 0.141 | 1 | 1 |

The highest valence band is 0.04 eV wide among the calculated points, and the lowest conduction band 0.05 eV.

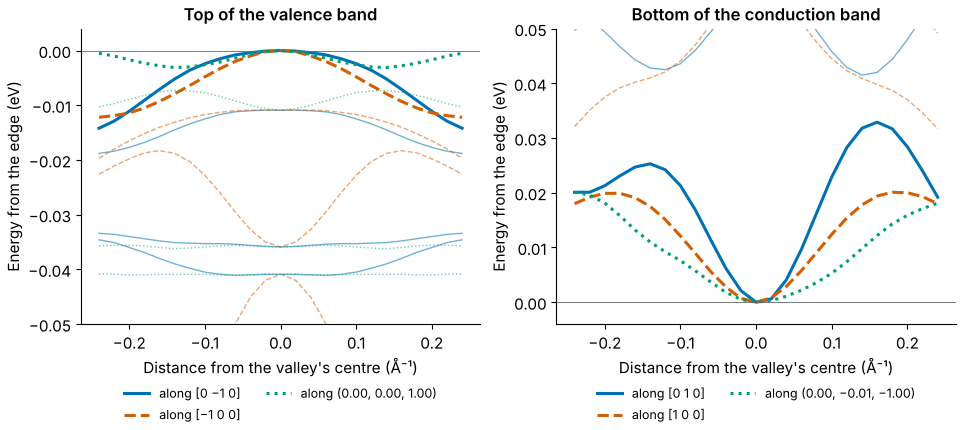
The interpolated bands of Cr2SnCl10 (S3) near each edge, in r²SCAN+U, along the three principal axes of that side's conductivity. Thick lines are the band at the edge, and thin ones any of the next three that come into view. The two panels have their own scales.

The band at the holes' edge, in eV from that edge, through k = (0.5, 0, 0):

| Distance (Å⁻¹) | Along [0 −1 0] | Along [−1 0 0] | Along (0.00, 0.00, 1.00) |
| --- | --- | --- | --- |
| −0.24 | −0.0142 | −0.0122 | −0.0005 |
| −0.22 | −0.0129 | −0.0119 | −0.0010 |
| −0.20 | −0.0111 | −0.0114 | −0.0017 |
| −0.18 | −0.0091 | −0.0105 | −0.0023 |
| −0.16 | −0.0071 | −0.0093 | −0.0028 |
| −0.14 | −0.0052 | −0.0079 | −0.0031 |
| −0.12 | −0.0036 | −0.0064 | −0.0030 |
| −0.10 | −0.0024 | −0.0048 | −0.0026 |
| −0.08 | −0.0015 | −0.0033 | −0.0021 |
| −0.06 | −0.0008 | −0.0020 | −0.0014 |
| −0.04 | −0.0004 | −0.0010 | −0.0007 |
| −0.02 | −0.0001 | −0.0002 | −0.0002 |
| 0.00 | 0.0000 | 0.0000 | 0.0000 |
| 0.02 | −0.0001 | −0.0002 | −0.0002 |
| 0.04 | −0.0004 | −0.0010 | −0.0007 |
| 0.06 | −0.0008 | −0.0020 | −0.0014 |
| 0.08 | −0.0015 | −0.0033 | −0.0021 |
| 0.10 | −0.0024 | −0.0048 | −0.0026 |
| 0.12 | −0.0036 | −0.0064 | −0.0030 |
| 0.14 | −0.0052 | −0.0079 | −0.0031 |
| 0.16 | −0.0071 | −0.0093 | −0.0028 |
| 0.18 | −0.0091 | −0.0105 | −0.0023 |
| 0.20 | −0.0111 | −0.0114 | −0.0017 |
| 0.22 | −0.0129 | −0.0119 | −0.0010 |
| 0.24 | −0.0142 | −0.0122 | −0.0005 |

Its rise is its mean move away from the gap at ±0.04 Å⁻¹, and a parabola has m/mₑ = 3.81 eV Å² × k² over that rise. These masses are the fitted series' at this one point, and the next section's average over all the warm carriers. A rise that is smaller than the fit's miss of 2.2 meV gives only a rough one.

| Along | Rise (meV) | Mass (mₑ) |
| --- | --- | --- |
| [0 −1 0] | 0.40 | 15 |
| [−1 0 0] | 1.00 | 6.1 |
| (0.00, 0.00, 1.00) | 0.70 | 8.7 |

The band at the electrons' edge, in eV from that edge, through k = (0, 0.222, −0.278):

| Distance (Å⁻¹) | Along [0 1 0] | Along [1 0 0] | Along (0.00, −0.01, −1.00) |
| --- | --- | --- | --- |
| −0.24 | 0.0201 | 0.0180 | 0.0201 |
| −0.22 | 0.0201 | 0.0192 | 0.0196 |
| −0.20 | 0.0213 | 0.0199 | 0.0181 |
| −0.18 | 0.0231 | 0.0199 | 0.0158 |
| −0.16 | 0.0247 | 0.0191 | 0.0132 |
| −0.14 | 0.0253 | 0.0175 | 0.0110 |
| −0.12 | 0.0242 | 0.0151 | 0.0092 |
| −0.10 | 0.0213 | 0.0121 | 0.0076 |
| −0.08 | 0.0168 | 0.0089 | 0.0057 |
| −0.06 | 0.0114 | 0.0056 | 0.0037 |
| −0.04 | 0.0062 | 0.0028 | 0.0018 |
| −0.02 | 0.0021 | 0.0007 | 0.0005 |
| 0.00 | 0.0000 | 0.0000 | 0.0000 |
| 0.02 | 0.0006 | 0.0008 | 0.0003 |
| 0.04 | 0.0041 | 0.0029 | 0.0011 |
| 0.06 | 0.0097 | 0.0058 | 0.0022 |
| 0.08 | 0.0163 | 0.0091 | 0.0036 |
| 0.10 | 0.0229 | 0.0124 | 0.0053 |
| 0.12 | 0.0283 | 0.0154 | 0.0074 |
| 0.14 | 0.0318 | 0.0178 | 0.0098 |
| 0.16 | 0.0329 | 0.0194 | 0.0122 |
| 0.18 | 0.0317 | 0.0201 | 0.0143 |
| 0.20 | 0.0284 | 0.0200 | 0.0159 |
| 0.22 | 0.0240 | 0.0193 | 0.0171 |
| 0.24 | 0.0192 | 0.0180 | 0.0181 |

Its rises and masses are found in the same way. A rise that is smaller than the fit's miss gives only a rough mass.

| Along | Rise (meV) | Mass (mₑ) |
| --- | --- | --- |
| [0 1 0] | 5.15 | 1.2 |
| [1 0 0] | 2.85 | 2.1 |
| (0.00, −0.01, −1.00) | 1.45 | 4.2 |

### Effective masses

The mass that counts for conduction averages over every valley and band that the carriers occupy. With one time τ between collisions, σ = ne²τ/m, so the calculated σ/τ and n give the tensor 1/m without any knowledge of τ.

For holes at 300 K, BoltzTraP2 returned these densities and conductivities, with σ/τ in 10¹⁶ S/(m s):

| Fermi level into the band (eV) | Holes per cm³ | xx | xy | xz | yy | yz | zz |
| --- | --- | --- | --- | --- | --- | --- | --- |
| −0.290 | 1.39×10¹⁶ | 0.0012 | 0.0000 | 0.0000 | 0.0012 | 0.0000 | 0.0001 |
| −0.270 | 3.02×10¹⁶ | 0.0026 | 0.0000 | 0.0000 | 0.0027 | 0.0000 | 0.0002 |
| −0.250 | 6.55×10¹⁶ | 0.0056 | 0.0000 | 0.0000 | 0.0058 | 0.0000 | 0.0004 |
| −0.230 | 1.42×10¹⁷ | 0.0122 | 0.0000 | 0.0000 | 0.0126 | 0.0000 | 0.0009 |
| −0.210 | 3.08×10¹⁷ | 0.0265 | −0.0001 | 0.0000 | 0.0273 | 0.0001 | 0.0020 |
| −0.190 | 6.66×10¹⁷ | 0.0573 | −0.0002 | 0.0001 | 0.0591 | 0.0001 | 0.0044 |
| −0.170 | 1.44×10¹⁸ | 0.1242 | −0.0004 | 0.0002 | 0.1281 | 0.0002 | 0.0095 |
| −0.150 | 3.13×10¹⁸ | 0.2690 | −0.0008 | 0.0004 | 0.2773 | 0.0005 | 0.0205 |
| −0.130 | 6.77×10¹⁸ | 0.5819 | −0.0017 | 0.0008 | 0.5995 | 0.0011 | 0.0443 |
| −0.110 | 1.46×10¹⁹ | 1.2554 | −0.0037 | 0.0018 | 1.2922 | 0.0024 | 0.0954 |
| −0.090 | 3.14×10¹⁹ | 2.6942 | −0.0080 | 0.0038 | 2.7674 | 0.0053 | 0.2035 |
| −0.070 | 6.69×10¹⁹ | 5.7175 | −0.0172 | 0.0080 | 5.8463 | 0.0115 | 0.4264 |

Between those rows, the 1.0×10¹⁷ holes per cm³ of a net doping of 10¹⁷ have this σ/τ, in the same unit:

```
    0.008603    -0.000026     0.000012
   -0.000026     0.008872     0.000016
    0.000012     0.000016     0.000657
```

Dividing by ne²/mₑ = 0.2818, also in that unit, gives 1/m in 1/mₑ:

```
    0.03053    -0.00009     0.00004
   -0.00009     0.03148     0.00006
    0.00004     0.00006     0.00233
```

Its principal masses are over 30 along [0 1 0], over 30 along [1 0 0] and over 30 along (0.00, 0.00, 1.00). The conductivity mass of grains side by side is their harmonic mean, 46.6 mₑ, which says only that the band is flat and its carriers are localised. The Fermi level lies 0.239 eV from the edge, inside the gap, where one parabolic band of free electrons would hold 2.42×10¹⁵ per cm³. The density-of-states mass is therefore (1.00×10¹⁷/2.42×10¹⁵)^(2/3) = 12.0 mₑ.

With four different tenths of the k-points left out of the fit, though never the two at the edges, the conductivity mass is 47.19, 48.42, 48.14 and 47.08. Its largest change, 1.8 mₑ, is taken as the error from the sampling.

For electrons at 300 K, BoltzTraP2 returned these densities and conductivities, with σ/τ in 10¹⁶ S/(m s):

| Fermi level into the band (eV) | Electrons per cm³ | xx | xy | xz | yy | yz | zz |
| --- | --- | --- | --- | --- | --- | --- | --- |
| −0.280 | 1.46×10¹⁶ | 0.0029 | 0.0000 | 0.0000 | 0.0036 | 0.0000 | 0.0003 |
| −0.260 | 3.17×10¹⁶ | 0.0063 | 0.0000 | 0.0000 | 0.0078 | −0.0001 | 0.0007 |
| −0.240 | 6.88×10¹⁶ | 0.0137 | 0.0000 | 0.0000 | 0.0169 | −0.0002 | 0.0015 |
| −0.220 | 1.49×10¹⁷ | 0.0297 | 0.0000 | 0.0001 | 0.0367 | −0.0004 | 0.0033 |
| −0.200 | 3.23×10¹⁷ | 0.0644 | 0.0000 | 0.0001 | 0.0795 | −0.0009 | 0.0071 |
| −0.180 | 7.00×10¹⁷ | 0.1396 | 0.0000 | 0.0003 | 0.1723 | −0.0019 | 0.0153 |
| −0.160 | 1.52×10¹⁸ | 0.3023 | 0.0000 | 0.0007 | 0.3732 | −0.0041 | 0.0331 |
| −0.140 | 3.29×10¹⁸ | 0.6542 | 0.0000 | 0.0015 | 0.8075 | −0.0089 | 0.0717 |
| −0.120 | 7.11×10¹⁸ | 1.4129 | −0.0001 | 0.0032 | 1.7438 | −0.0191 | 0.1547 |
| −0.100 | 1.54×10¹⁹ | 3.0381 | −0.0002 | 0.0068 | 3.7494 | −0.0410 | 0.3322 |
| −0.080 | 3.30×10¹⁹ | 6.4733 | −0.0003 | 0.0145 | 7.9877 | −0.0868 | 0.7063 |
| −0.060 | 7.03×10¹⁹ | 13.5320 | −0.0007 | 0.0302 | 16.6909 | −0.1794 | 1.4697 |

Between those rows, the 1.0×10¹⁷ electrons per cm³ of a net doping of 10¹⁷ have this σ/τ, in the same unit:

```
    0.019942    -0.000001     0.000045
   -0.000001     0.024614    -0.000270
    0.000045    -0.000270     0.002185
```

Dividing by ne²/mₑ = 0.2818, also in that unit, gives 1/m in 1/mₑ:

```
    0.07077     0.00000     0.00016
    0.00000     0.08735    -0.00096
    0.00016    -0.00096     0.00775
```

Its principal masses are 11 along [0 1 0], 14 along [1 0 0] and over 30 along (0.00, 0.01, 1.00). The conductivity mass of grains side by side is their harmonic mean, 18.1 mₑ. The Fermi level lies 0.230 eV from the edge, inside the gap, where one parabolic band of free electrons would hold 3.39×10¹⁵ per cm³. The density-of-states mass is therefore (1.00×10¹⁷/3.39×10¹⁵)^(2/3) = 9.54 mₑ.

With four different tenths of the k-points left out of the fit, though never the two at the edges, the conductivity mass is 17.91, 18.13, 19.81 and 18.04. Its largest change, 1.7 mₑ, is taken as the error from the sampling. BoltzTraP2's four fits and sums, for both carriers, took 29 s on 4 CPUs (AMD EPYC).

Hotter carriers reach further from the edge, where a band is no longer a parabola and other valleys begin:

| Carriers | T (K) | Lightest | Middle | Heaviest | Conductivity mass | Density-of-states mass |
| --- | --- | --- | --- | --- | --- | --- |
| holes | 300 | over 30 | over 30 | over 30 | over 30 | 12.0 |
| holes | 600 | over 30 | over 30 | over 30 | over 30 | 8.43 |
| holes | 900 | over 30 | over 30 | over 30 | over 30 | 6.89 |
| electrons | 300 | 11.4 | 14.1 | over 30 | 18.1 | 9.54 |
| electrons | 600 | 28.3 | over 30 | over 30 | over 30 | 9.01 |
| electrons | 900 | over 30 | over 30 | over 30 | over 30 | 8.16 |

### The undoped crystal

A band holds carriers as N = 2(m kT/2πħ²)^(3/2) levels at its edge would, with m the density-of-states mass above. Heat then excites nᵢ = √(N_c N_v) exp(−E_g/2kT) of each kind. The gap is 3.304 eV, as these bands have it, and is kept at its value for atoms at rest.

| T (K) | N_c (per cm³) | N_v (per cm³) | E_g/2kT | nᵢ (per cm³) | Fermi level above the valence top (eV) |
| --- | --- | --- | --- | --- | --- |
| 300 | 7.40×10²⁰ | 1.04×10²¹ | 63.91 | 1.54×10⁻⁷ | 1.657 |
| 600 | 1.92×10²¹ | 1.74×10²¹ | 31.95 | 2.42×10⁷ | 1.650 |
| 900 | 3.04×10²¹ | 2.36×10²¹ | 21.30 | 1.50×10¹² | 1.642 |

### Limits

A mass's error bar is its largest change when a tenth of the k-points is left out of the fit. That covers the sampling alone, and not the functional or the model. Two of the electrons' bands meet within 0.1 eV of the edge. The series rounds such a crossing, which can move the mass by more than its error bar. Any open shell's filling is the one in which the run settled, and wasn't compared with others. No Boltzmann mobility is given. Moments that heat has disordered would scatter the carriers and change their bands, which this calculation leaves out. Whether the crystal can be doped is a question for its defects.

## Thermoelectric transport in Cr2SnCl10 (S3)

The bands are VASP's, in r²SCAN, with a Hubbard U where the polymorph has one.

The values are those of state S3, which stands for the polymorph. The bands, and any rates of scattering, are those of the calculation of the carriers.

### From the bands alone

The Seebeck coefficient S is the mean entropy that a carrier takes with it, over its charge. It depends on how the time between collisions changes with energy, and not on its size, so with few carriers, all of one kind, the bands nearly settle it. Rigid bands are filled to each doping. Two simple models show how much it hangs on the scattering: one time for all carriers, and a rate in proportion to the density of states, as sound waves give. σ/τ is the conductivity for each second of that one time. A mean S is tr(σS)/tr σ, in which each direction counts by its conductivity, so off-diagonal terms can put it outside the three entries shown. The second model's rate can turn the sign of S, which is that model's doing and no prediction. Where heat excites about as many carriers as the doping gives, electrons and holes cancel in S, which then hangs on the gap and on the ratio of their times.

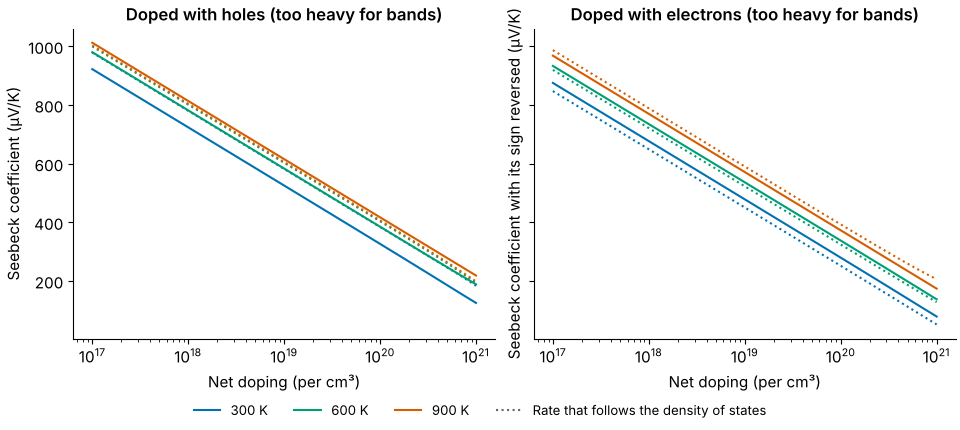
The Seebeck coefficient of Cr2SnCl10 (S3) from its bands alone, for grains side by side. Solid lines give every carrier the same time between collisions, and dotted ones a rate of scattering in proportion to the density of states. Where the carriers are too heavy for bands, the values are only formal.

With holes, which are too heavy for band transport, so that these are formal values, BoltzTraP2's sums give the following, with S in μV/K:

| T (K) | Net doping per cm³ | Fermi level into the band (eV) | S xx | S yy | S zz | Mean S | Mean S in the second model | σ/τ (S/(m s)) |
| --- | --- | --- | --- | --- | --- | --- | --- | --- |
| 300 | 10¹⁷ | −0.239 | +938 | +910 | +893 | +922 | +979 | 6.04×10¹³ |
| 300 | 3×10¹⁷ | −0.211 | +843 | +815 | +798 | +828 | +884 | 1.81×10¹⁴ |
| 300 | 10¹⁸ | −0.180 | +740 | +711 | +694 | +724 | +780 | 6.04×10¹⁴ |
| 300 | 3×10¹⁸ | −0.151 | +645 | +616 | +599 | +629 | +686 | 1.81×10¹⁵ |
| 300 | 10¹⁹ | −0.120 | +541 | +513 | +496 | +526 | +582 | 6.03×10¹⁵ |
| 300 | 3×10¹⁹ | −0.091 | +446 | +418 | +401 | +431 | +488 | 1.80×10¹⁶ |
| 300 | 10²⁰ | −0.059 | +342 | +313 | +298 | +327 | +384 | 5.93×10¹⁶ |
| 300 | 3×10²⁰ | −0.028 | +247 | +217 | +205 | +231 | +290 | 1.71×10¹⁷ |
| 300 | 10²¹ | +0.014 | +141 | +108 | +124 | +125 | +184 | 5.01×10¹⁷ |
| 600 | 10¹⁷ | −0.505 | +989 | +967 | +1012 | +980 | +1000 | 5.18×10¹³ |
| 600 | 3×10¹⁷ | −0.448 | +894 | +873 | +917 | +886 | +905 | 1.55×10¹⁴ |
| 600 | 10¹⁸ | −0.386 | +790 | +769 | +813 | +782 | +802 | 5.18×10¹⁴ |
| 600 | 3×10¹⁸ | −0.329 | +696 | +674 | +719 | +687 | +707 | 1.55×10¹⁵ |
| 600 | 10¹⁹ | −0.266 | +592 | +571 | +615 | +583 | +603 | 5.17×10¹⁵ |
| 600 | 3×10¹⁹ | −0.209 | +497 | +476 | +521 | +489 | +508 | 1.55×10¹⁶ |
| 600 | 10²⁰ | −0.146 | +393 | +372 | +418 | +385 | +404 | 5.15×10¹⁶ |
| 600 | 3×10²⁰ | −0.085 | +298 | +278 | +327 | +291 | +307 | 1.53×10¹⁷ |
| 600 | 10²¹ | −0.008 | +193 | +178 | +234 | +189 | +194 | 4.97×10¹⁷ |
| 900 | 10¹⁷ | −0.781 | +1009 | +1011 | +1064 | +1012 | +1003 | 4.97×10¹³ |
| 900 | 3×10¹⁷ | −0.696 | +915 | +916 | +969 | +918 | +908 | 1.49×10¹⁴ |
| 900 | 10¹⁸ | −0.602 | +811 | +812 | +866 | +814 | +804 | 4.97×10¹⁴ |
| 900 | 3×10¹⁸ | −0.517 | +716 | +718 | +771 | +719 | +710 | 1.49×10¹⁵ |
| 900 | 10¹⁹ | −0.424 | +613 | +614 | +667 | +616 | +606 | 4.97×10¹⁵ |
| 900 | 3×10¹⁹ | −0.338 | +518 | +519 | +573 | +521 | +511 | 1.49×10¹⁶ |
| 900 | 10²⁰ | −0.243 | +414 | +416 | +469 | +417 | +407 | 4.96×10¹⁶ |
| 900 | 3×10²⁰ | −0.154 | +318 | +322 | +375 | +322 | +310 | 1.48×10¹⁷ |
| 900 | 10²¹ | −0.045 | +212 | +221 | +273 | +219 | +199 | 4.89×10¹⁷ |

With four different tenths of the k-points left out of the fit, the mean S at 300 K and 10¹⁹ holes per cm³ is +524.4, +524.6, +526.3 and +525.2.

With electrons, which are too heavy for band transport, so that these are formal values, BoltzTraP2's sums give the following, with S in μV/K:

| T (K) | Net doping per cm³ | Fermi level into the band (eV) | S xx | S yy | S zz | Mean S | Mean S in the second model | σ/τ (S/(m s)) |
| --- | --- | --- | --- | --- | --- | --- | --- | --- |
| 300 | 10¹⁷ | −0.230 | −879 | −874 | −864 | −875 | −848 | 1.56×10¹⁴ |
| 300 | 3×10¹⁷ | −0.202 | −784 | −779 | −770 | −781 | −753 | 4.67×10¹⁴ |
| 300 | 10¹⁸ | −0.171 | −680 | −675 | −666 | −677 | −649 | 1.56×10¹⁵ |
| 300 | 3×10¹⁸ | −0.142 | −585 | −581 | −571 | −582 | −554 | 4.67×10¹⁵ |
| 300 | 10¹⁹ | −0.111 | −482 | −477 | −467 | −478 | −451 | 1.55×10¹⁶ |
| 300 | 3×10¹⁹ | −0.083 | −387 | −382 | −373 | −384 | −356 | 4.60×10¹⁶ |
| 300 | 10²⁰ | −0.051 | −283 | −278 | −269 | −280 | −252 | 1.48×10¹⁷ |
| 300 | 3×10²⁰ | −0.020 | −188 | −182 | −174 | −184 | −157 | 4.00×10¹⁷ |
| 300 | 10²¹ | +0.020 | −85 | −75 | −68 | −79 | −52 | 9.33×10¹⁷ |
| 600 | 10¹⁷ | −0.510 | −938 | −931 | −920 | −933 | −920 | 6.41×10¹³ |
| 600 | 3×10¹⁷ | −0.453 | −843 | −836 | −826 | −839 | −825 | 1.92×10¹⁴ |
| 600 | 10¹⁸ | −0.391 | −739 | −733 | −722 | −735 | −721 | 6.41×10¹⁴ |
| 600 | 3×10¹⁸ | −0.334 | −644 | −638 | −627 | −640 | −627 | 1.92×10¹⁵ |
| 600 | 10¹⁹ | −0.272 | −541 | −534 | −523 | −537 | −523 | 6.39×10¹⁵ |
| 600 | 3×10¹⁹ | −0.215 | −446 | −439 | −429 | −442 | −428 | 1.91×10¹⁶ |
| 600 | 10²⁰ | −0.152 | −342 | −335 | −324 | −338 | −325 | 6.23×10¹⁶ |
| 600 | 3×10²⁰ | −0.093 | −247 | −240 | −229 | −243 | −230 | 1.77×10¹⁷ |
| 600 | 10²¹ | −0.023 | −142 | −135 | −121 | −138 | −128 | 4.84×10¹⁷ |
| 900 | 10¹⁷ | −0.800 | −968 | −969 | −956 | −968 | −987 | 3.94×10¹³ |
| 900 | 3×10¹⁷ | −0.715 | −874 | −875 | −861 | −874 | −893 | 1.18×10¹⁴ |
| 900 | 10¹⁸ | −0.622 | −770 | −771 | −757 | −770 | −789 | 3.94×10¹⁴ |
| 900 | 3×10¹⁸ | −0.537 | −675 | −676 | −663 | −675 | −694 | 1.18×10¹⁵ |
| 900 | 10¹⁹ | −0.443 | −571 | −572 | −559 | −571 | −591 | 3.93×10¹⁵ |
| 900 | 3×10¹⁹ | −0.358 | −477 | −478 | −464 | −477 | −496 | 1.18×10¹⁶ |
| 900 | 10²⁰ | −0.264 | −373 | −374 | −360 | −373 | −393 | 3.86×10¹⁶ |
| 900 | 3×10²⁰ | −0.176 | −278 | −279 | −265 | −278 | −301 | 1.12×10¹⁷ |
| 900 | 10²¹ | −0.075 | −173 | −176 | −160 | −174 | −206 | 3.26×10¹⁷ |

With four different tenths of the k-points left out of the fit, the mean S at 300 K and 10¹⁹ electrons per cm³ is −478.6, −478.4, −482.1 and −475.1.

### Limits

The error bar on a Seebeck coefficient from the bands alone is its largest change when a tenth of the k-points is left out of the fit. That covers the sampling alone, and not the functional or the model. Two of the electrons' bands meet within 0.1 eV of the edge. The series rounds such a crossing, which can move the mass by more than its error bar. U − J is 2.3 eV on Cr d, as fixed by matching HSE06's moment in this compound. The moments were started parallel, as in the lowest of the calculated orders, and the cell ended with 24.0 μB. That state is kept at every temperature. That parts the two spins' edges by 280 meV for holes and 377 meV for electrons. Once heat disorders the moments both spins would count alike, which can double a band's effective density of states and add up to (k/e) ln 2 to the size of its Seebeck coefficient. Any open shell's filling is the one in which the run settled, and wasn't compared with others. No power factor is given. Moments that heat has disordered would scatter the carriers and change their bands, which this calculation leaves out. The holes are so heavy that they may hop, and the Seebeck coefficient of a band then doesn't apply. The electrons are so heavy that they may hop, and the Seebeck coefficient of a band then doesn't apply. The bands are taken as rigid, and as they are at 0 K. Whether the crystal can be doped so far, or survives these temperatures, isn't decided here.
